# Simulated properties of Ba4SnW3O14, polymorph S2

The nominal charges in Ba4SnW3O14 are Ba +2, Sn +2, W +6 and O -2. A structure search gave the polymorphs and their orderings their names. “The learned potential” is the interatomic potential of that search. Our DFT code, like VASP, is a plane-wave DFT code. These logs supplement a report on the compound, whose other calculations supply the inputs that aren't derived here.

S2, an ordered state, as relaxed in r²SCAN+rVV10 with no U, in fractional coordinates:
Cm; a 8.516, b 11.556, c 14.326, α 90.0, β 107.2, γ 90.0
Ba 4b 0.372 0.742 0.519
Ba 2a 0.000 0.000 0.763
Ba 2a 0.532 0.000 0.791
Ba 4b 0.349 0.760 0.019
Ba 2a 0.969 0.000 0.269
Ba 2a 0.484 0.000 0.290
Sn 2a 0.159 0.000 0.544
Sn 2a 0.098 0.000 0.040
W 4b 0.269 0.750 0.750
W 2a 0.629 0.000 0.550
W 4b 0.696 0.247 0.247
W 2a 0.630 0.000 0.048
O 4b 0.583 0.118 0.962
O 2a 0.419 0.000 0.580
O 2a 0.854 0.000 0.568
O 4b 0.258 0.870 0.830
O 4b 0.810 0.857 0.847
O 4b 0.688 0.125 0.660
O 4b 0.168 0.144 0.633
O 4b 0.474 0.239 0.738
O 4b 0.579 0.119 0.464
O 2a 0.439 0.000 0.083
O 2a 0.868 0.000 0.063
O 4b 0.249 0.871 0.329
O 4b 0.792 0.856 0.343
O 4b 0.708 0.128 0.155
O 4b 0.161 0.144 0.133
O 4b 0.481 0.232 0.237
Ba has 9 to 11 O at 2.60–3.19 Å (uncounted ones from 3.14); Sn has 3 O at 2.07–2.12 Å; W has 5 or 6 O at 1.80–2.09 Å, not counting any longer bonds.
By those neighbours, the Ba polyhedra share corners, edges and faces with one another and form a three-dimensional network; no two Sn share an anion; the W polyhedra share corners with one another and form isolated groups. All the bonds between cations and anions together form a three-dimensional network.

A calculation below may use another cell or other axes, or relax the structure again.

## Charges and bonding of Ba4SnW3O14 in polymorph S2

It is one ordered structure, in space group Cm.

Bader's analysis divides space at the surfaces across which the electron density has no gradient, so that each nucleus has a basin. The basins were found in the density of all electrons, rebuilt from the projector-augmented waves, with the weights of Yu and Trinkle in critic2. The smooth valence density was then added up in them, since a grid can't resolve the cusps at the nuclei.

The cell has 44 atoms, and these vectors in Å, which fix the axes x, y and z and all fractional coordinates: a₁ = (4.2580, -5.7778, -0.0024); a₂ = (4.2580, 5.7778, -0.0024); a₃ = (-4.2239, 0.0000, 13.6895). The density is that of r²SCAN+rVV10 in VASP at 600 eV, on a 3×3×2 mesh of k-points, and is tabulated on a grid of 108×108×216 points.

```
       N       E                     dE             d eps       ncg     rms          rms(c)
DAV:   1    -0.870015990872E+03   -0.87002E+03   -0.16294E+01  6320   0.200E+01    0.109E+02
DAV:   2    -0.869566620096E+03    0.44937E+00   -0.19815E+00  6888   0.121E+01    0.587E+01
DAV:   3    -0.869551989536E+03    0.14631E-01   -0.50193E-01  6536   0.469E+00    0.123E+01
DAV:   4    -0.869545922472E+03    0.60671E-02   -0.89127E-02  6872   0.214E+00    0.839E-01
DAV:   5    -0.869542987069E+03    0.29354E-02   -0.17782E-02  6808   0.101E+00    0.498E-01
DAV:   6    -0.869542373204E+03    0.61387E-03   -0.61599E-03  6840   0.472E-01    0.470E-01
DAV:   7    -0.869542305164E+03    0.68040E-04   -0.97160E-04  6272   0.237E-01    0.181E-01
DAV:   8    -0.869542303017E+03    0.21465E-05   -0.50750E-04  5376   0.118E-01    0.418E-02
DAV:   9    -0.869542275548E+03    0.27469E-04   -0.67969E-05  4000   0.896E-02    0.303E-02
DAV:  10    -0.869542264686E+03    0.10862E-04   -0.44877E-05  3520   0.566E-02
   1 F= -.86954226E+03 E0= -.86954226E+03  d E =-.534306E-12
```

This is critic2's table, with the atoms in order of atomic number. Volumes are in bohr³, each of 0.14818 Å³. The last column has the valence electrons in each basin, and the columns cp, ncp and mult, which label the sites, aren't used. Nor are Pop and Lap, the sums of the whole density and its Laplacian, which the cusps spoil.

```
* Integrated atomic properties
# Integrable properties 1 to 4
# Id   cp   ncp   Name  Z   mult     Volume            Pop             Lap          electrons
  1    1    1      O    8   --   9.34740186E+01  9.14288244E+00  9.65716339E-01  7.14063908E+00
  2    2    2      O    8   --   9.45634620E+01  9.31592148E+00  8.41000741E+00  7.27867721E+00
  3    3    3      O    8   --   9.27094800E+01  9.18011467E+00 -9.02966817E+00  7.19973890E+00
  4    4    1      O    8   --   9.34740186E+01  9.14288244E+00  9.65716339E-01  7.14063908E+00
  5    5    4      O    8   --   9.91942661E+01  9.18762624E+00  2.56028590E+00  7.14356222E+00
  6    6    5      O    8   --   9.92874562E+01  9.32904831E+00  1.19780452E+00  7.15105969E+00
  7    7    6      O    8   --   8.21257918E+01  9.24868697E+00 -1.85159072E+01  7.25756728E+00
  8    8    7      O    8   --   9.46094901E+01  9.30216837E+00  4.79858841E+00  7.32639178E+00
  9    9    7      O    8   --   9.46094901E+01  9.30216837E+00  4.79858843E+00  7.32639178E+00
  10   10   6      O    8   --   8.21257918E+01  9.24868697E+00 -1.85159072E+01  7.25756728E+00
  11   11   4      O    8   --   9.91942661E+01  9.18762624E+00  2.56028591E+00  7.14356222E+00
  12   12   5      O    8   --   9.92874562E+01  9.32904831E+00  1.19780453E+00  7.15105969E+00
  13   13   8      O    8   --   9.09706417E+01  9.11736541E+00 -3.03009650E+00  7.14002118E+00
  14   14   8      O    8   --   9.09706417E+01  9.11736541E+00 -3.03009650E+00  7.14002118E+00
  15   15   9      O    8   --   9.41542252E+01  9.11339546E+00  3.90736546E+00  7.13729884E+00
  16   16   10     O    8   --   9.74594803E+01  9.16417423E+00  9.81383627E-01  7.17671569E+00
  17   17   11     O    8   --   9.07243600E+01  9.29712446E+00  3.82654862E-01  7.28927143E+00
  18   18   9      O    8   --   9.41542252E+01  9.11339546E+00  3.90736546E+00  7.13729884E+00
  19   19   12     O    8   --   9.94700133E+01  9.27962838E+00  4.80117177E-01  7.15775452E+00
  20   20   13     O    8   --   9.95910352E+01  9.38932494E+00  7.24428308E-01  7.15383067E+00
  21   21   14     O    8   --   8.22760423E+01  9.22882143E+00  6.05955649E+00  7.26256556E+00
  22   22   15     O    8   --   9.49684192E+01  9.32489879E+00 -7.14325857E+00  7.31581581E+00
  23   23   15     O    8   --   9.49684192E+01  9.32489879E+00 -7.14325857E+00  7.31581581E+00
  24   24   14     O    8   --   8.22760423E+01  9.22882143E+00  6.05955649E+00  7.26256556E+00
  25   25   12     O    8   --   9.94700133E+01  9.27962838E+00  4.80117177E-01  7.15775452E+00
  26   26   13     O    8   --   9.95910352E+01  9.38932494E+00  7.24428307E-01  7.15383067E+00
  27   27   16     O    8   --   9.12661324E+01  9.18611417E+00  7.74898982E-01  7.13797751E+00
  28   28   16     O    8   --   9.12661324E+01  9.18611417E+00  7.74898982E-01  7.13797751E+00
  29   29   17     Sn   50  --   1.58510570E+02  4.71126617E+01 -5.12539844E+00  1.26516234E+01
  30   30   18     Sn   50  --   1.56146554E+02  4.68553724E+01 -4.35999432E+00  1.26379960E+01
  31   31   19     Ba   56  --   1.58471056E+02  5.52645239E+01  1.20394630E+01  8.37524851E+00
  32   32   19     Ba   56  --   1.58471056E+02  5.52645239E+01  1.20394630E+01  8.37524851E+00
  33   33   20     Ba   56  --   1.52019320E+02  5.52546235E+01  4.77382772E+01  8.38709928E+00
  34   34   21     Ba   56  --   1.50139718E+02  5.22331043E+01  1.02755862E+01  8.35778089E+00
  35   35   22     Ba   56  --   1.57706218E+02  5.32221134E+01 -3.00530313E+00  8.37417550E+00
  36   36   22     Ba   56  --   1.57706218E+02  5.32221134E+01 -3.00530314E+00  8.37417550E+00
  37   37   23     Ba   56  --   1.52619660E+02  5.26508342E+01  2.52536519E+00  8.38769707E+00
  38   38   24     Ba   56  --   1.51127430E+02  5.22685564E+01 -4.78149271E+00  8.35441705E+00
  39   39   25     W    74  --   6.30570363E+01  1.10561024E+02 -2.35167288E+01  1.10375776E+01
  40   40   25     W    74  --   6.30570363E+01  1.10561024E+02 -2.35167288E+01  1.10375776E+01
  41   41   26     W    74  --   6.05903874E+01  8.12275954E+01 -4.78809899E+00  1.09933242E+01
  42   42   27     W    74  --   6.29977221E+01  6.66014459E+01  4.77335208E-01  1.10323358E+01
  43   43   27     W    74  --   6.29977221E+01  6.66014459E+01  4.77335208E-01  1.10323358E+01
  44   44   28     W    74  --   6.08246524E+01  7.02287876E+01  2.22846829E-01  1.09980172E+01
------------------------------------------------------------------------------------------------
  Sum                            4.54467421E+03  1.28778701E+03  2.79273826E-11  3.60000001E+02
```

critic2 took 6.5 s, reading the grids included, with 16 threads (AMD EPYC).

The basins hold 360.000 of the cell's 360 valence electrons, and fill 673.45 of its 673.45 Å³. An atom's charge is the valence count that the calculation gives it, less the electrons N in its basin. Its radius is that of a sphere of the basin's volume.

| Site | Atoms | Fractional position | Valence | N | Charge (e) | Volume (Å³) | Radius (Å) |
| --- | --- | --- | --- | --- | --- | --- | --- |
| Ba1 | 2 | 0.630 0.114 0.519 | 10 | 8.375 | +1.625 | 23.48 | 1.78 |
| Ba2 | 1 | 0.000 0.000 0.763 | 10 | 8.387 | +1.613 | 22.53 | 1.75 |
| Ba3 | 1 | 0.532 0.532 0.791 | 10 | 8.358 | +1.642 | 22.25 | 1.74 |
| Ba4 | 2 | 0.589 0.110 0.019 | 10 | 8.374 | +1.626 | 23.37 | 1.77 |
| Ba5 | 1 | 0.969 0.969 0.269 | 10 | 8.388 | +1.612 | 22.62 | 1.75 |
| Ba6 | 1 | 0.484 0.484 0.290 | 10 | 8.354 | +1.646 | 22.39 | 1.75 |
| Sn1 | 1 | 0.159 0.159 0.544 | 14 | 12.652 | +1.348 | 23.49 | 1.78 |
| Sn2 | 1 | 0.098 0.098 0.040 | 14 | 12.638 | +1.362 | 23.14 | 1.77 |
| W1 | 2 | 0.519 0.020 0.750 | 14 | 11.038 | +2.962 | 9.34 | 1.31 |
| W2 | 1 | 0.629 0.629 0.550 | 14 | 10.993 | +3.007 | 8.98 | 1.29 |
| W3 | 2 | 0.449 0.943 0.247 | 14 | 11.032 | +2.968 | 9.34 | 1.31 |
| W4 | 1 | 0.630 0.630 0.048 | 14 | 10.998 | +3.002 | 9.01 | 1.29 |
| O1 | 2 | 0.465 0.702 0.962 | 6 | 7.141 | -1.141 | 13.85 | 1.49 |
| O2 | 1 | 0.419 0.419 0.580 | 6 | 7.279 | -1.279 | 14.01 | 1.50 |
| O3 | 1 | 0.854 0.854 0.568 | 6 | 7.200 | -1.200 | 13.74 | 1.49 |
| O4 | 2 | 0.389 0.128 0.830 | 6 | 7.144 | -1.144 | 14.70 | 1.52 |
| O5 | 2 | 0.953 0.667 0.847 | 6 | 7.151 | -1.151 | 14.71 | 1.52 |
| O6 | 2 | 0.563 0.813 0.660 | 6 | 7.258 | -1.258 | 12.17 | 1.43 |
| O7 | 2 | 0.023 0.312 0.633 | 6 | 7.326 | -1.326 | 14.02 | 1.50 |
| O8 | 2 | 0.235 0.713 0.738 | 6 | 7.140 | -1.140 | 13.48 | 1.48 |
| O9 | 2 | 0.460 0.698 0.464 | 6 | 7.137 | -1.137 | 13.95 | 1.49 |
| O10 | 1 | 0.439 0.439 0.083 | 6 | 7.177 | -1.177 | 14.44 | 1.51 |
| O11 | 1 | 0.868 0.868 0.063 | 6 | 7.289 | -1.289 | 13.44 | 1.48 |
| O12 | 2 | 0.378 0.120 0.329 | 6 | 7.158 | -1.158 | 14.74 | 1.52 |
| O13 | 2 | 0.935 0.648 0.343 | 6 | 7.154 | -1.154 | 14.76 | 1.52 |
| O14 | 2 | 0.580 0.837 0.155 | 6 | 7.263 | -1.263 | 12.19 | 1.43 |
| O15 | 2 | 0.016 0.305 0.133 | 6 | 7.316 | -1.316 | 14.07 | 1.50 |
| O16 | 2 | 0.249 0.713 0.237 | 6 | 7.138 | -1.138 | 13.52 | 1.48 |

For an error bar the charges were found again in r²SCAN with lighter settings: 500 eV, a 2×2×1 mesh, a grid of 90×90×180 points and no rVV10.

```
* Integrated atomic properties
# Integrable properties 1 to 4
# Id   cp   ncp   Name  Z   mult     Volume            Pop             Lap          electrons
  1    1    1      O    8   --   9.33959987E+01  9.23401372E+00 -6.09487732E+00  7.13834346E+00
  2    2    2      O    8   --   9.45305045E+01  9.23254731E+00 -2.91190097E-02  7.27878036E+00
  3    3    3      O    8   --   9.26782560E+01  9.32842435E+00  1.45111455E+00  7.19845967E+00
  4    4    1      O    8   --   9.33959987E+01  9.23401372E+00 -6.09487732E+00  7.13834346E+00
  5    5    4      O    8   --   9.90969589E+01  9.09699170E+00 -1.64219455E+00  7.14160728E+00
  6    6    5      O    8   --   9.92961490E+01  9.12608547E+00 -8.52336762E+00  7.14954396E+00
  7    7    6      O    8   --   8.21139870E+01  9.22490222E+00  1.46546428E+00  7.25774216E+00
  8    8    7      O    8   --   9.45704335E+01  9.54671260E+00  2.27560150E+00  7.32706065E+00
  9    9    7      O    8   --   9.45704335E+01  9.54671260E+00  2.27560150E+00  7.32706065E+00
  10   10   6      O    8   --   8.21139870E+01  9.22490222E+00  1.46546428E+00  7.25774216E+00
  11   11   4      O    8   --   9.90969589E+01  9.09699170E+00 -1.64219455E+00  7.14160728E+00
  12   12   5      O    8   --   9.92961490E+01  9.12608547E+00 -8.52336762E+00  7.14954396E+00
  13   13   8      O    8   --   9.09310570E+01  9.24443498E+00 -3.55084819E+00  7.13756047E+00
  14   14   8      O    8   --   9.09310570E+01  9.24443498E+00 -3.55084819E+00  7.13756047E+00
  15   15   9      O    8   --   9.40538597E+01  9.07611752E+00  1.80227276E-01  7.13508603E+00
  16   16   10     O    8   --   9.74024324E+01  9.13212360E+00  1.61317831E-01  7.17482231E+00
  17   17   11     O    8   --   9.06719689E+01  9.31872516E+00  8.33095257E+00  7.28928240E+00
  18   18   9      O    8   --   9.40538597E+01  9.07611752E+00  1.80227276E-01  7.13508603E+00
  19   19   12     O    8   --   9.94022447E+01  9.22190418E+00  1.26781007E+00  7.15607906E+00
  20   20   13     O    8   --   9.95457450E+01  9.12163788E+00  1.05894215E+00  7.15210265E+00
  21   21   14     O    8   --   8.22608070E+01  9.27698465E+00  9.41782540E-01  7.26281657E+00
  22   22   15     O    8   --   9.49562580E+01  9.26761220E+00  2.65396807E+00  7.31642487E+00
  23   23   15     O    8   --   9.49562580E+01  9.26761220E+00  2.65396807E+00  7.31642487E+00
  24   24   14     O    8   --   8.22608070E+01  9.27698465E+00  9.41782539E-01  7.26281657E+00
  25   25   12     O    8   --   9.94022447E+01  9.22190418E+00  1.26781007E+00  7.15607906E+00
  26   26   13     O    8   --   9.95457450E+01  9.12163788E+00  1.05894215E+00  7.15210265E+00
  27   27   16     O    8   --   9.12099070E+01  9.09653227E+00  1.24294496E-01  7.13541534E+00
  28   28   16     O    8   --   9.12099070E+01  9.09653227E+00  1.24294496E-01  7.13541534E+00
  29   29   17     Sn   50  --   1.58491416E+02  4.74829459E+01 -6.62681751E-01  1.26518177E+01
  30   30   18     Sn   50  --   1.56092098E+02  4.70805515E+01  4.49130419E+00  1.26378027E+01
  31   31   19     Ba   56  --   1.58493374E+02  5.11388959E+01 -5.64026769E+00  8.37325352E+00
  32   32   19     Ba   56  --   1.58493374E+02  5.11388959E+01 -5.64026769E+00  8.37325352E+00
  33   33   20     Ba   56  --   1.51994887E+02  5.71347768E+01  3.55713336E+01  8.38524424E+00
  34   34   21     Ba   56  --   1.50174317E+02  5.40248631E+01  3.11346671E+00  8.35690045E+00
  35   35   22     Ba   56  --   1.57718983E+02  5.35722436E+01  3.21475874E-01  8.37231358E+00
  36   36   22     Ba   56  --   1.57718983E+02  5.35722436E+01  3.21475874E-01  8.37231358E+00
  37   37   23     Ba   56  --   1.52631997E+02  5.24832644E+01 -6.88993789E+00  8.38633320E+00
  38   38   24     Ba   56  --   1.51135377E+02  5.14118184E+01 -1.56060769E+00  8.35330757E+00
  39   39   25     W    74  --   6.32793984E+01  7.59283727E+01 -5.93963466E+00  1.10459177E+01
  40   40   25     W    74  --   6.32793984E+01  7.59283727E+01 -5.93963466E+00  1.10459177E+01
  41   41   26     W    74  --   6.07481216E+01  6.67797361E+01  3.60643967E-02  1.09993702E+01
  42   42   27     W    74  --   6.32310260E+01  6.47749946E+01  3.69966088E-03  1.10403299E+01
  43   43   27     W    74  --   6.32310260E+01  6.47749946E+01  3.69966083E-03  1.10403299E+01
  44   44   28     W    74  --   6.10104578E+01  7.13874297E+01 -1.81735931E+00  1.10046890E+01
------------------------------------------------------------------------------------------------
  Sum                            4.54467421E+03  1.19669408E+03 -1.88338234E-12  3.60000004E+02
```

critic2 took 4.9 s, reading the grids included, with 16 threads (Intel(R) Xeon(R) Processor).

Then they were found with those settings in the hybrid HSE06.

```
       N       E                     dE             d eps       ncg     rms          rms(c)
DAV:   1    -0.446715764912E+03   -0.44672E+03   -0.12189E+01  1856   0.138E+01    0.132E+02
DAV:   2    -0.446786858099E+03   -0.71093E-01   -0.83203E-01  2432   0.499E+00    0.145E+02
DAV:   3    -0.446742555389E+03    0.44303E-01   -0.95597E-02  2224   0.133E+00    0.120E+02
DAV:   4    -0.446734539570E+03    0.80158E-02   -0.35450E-02  2304   0.688E-01    0.936E+01
DAV:   5    -0.446732552802E+03    0.19868E-02   -0.82023E-03  1856   0.390E-01    0.703E+01
DAV:   6    -0.446731593379E+03    0.95942E-03   -0.17907E-03   960   0.279E-01    0.528E+01
DAV:   7    -0.446731406368E+03    0.18701E-03   -0.24100E-03  1200   0.350E-01    0.395E+01
DAV:   8    -0.446731633555E+03   -0.22719E-03   -0.29799E-03  1088   0.300E-01    0.296E+01
DAV:   9    -0.446731715239E+03   -0.81684E-04   -0.67455E-04   800   0.286E-01    0.222E+01
DAV:  10    -0.446731791158E+03   -0.75919E-04   -0.57239E-04   784   0.254E-01    0.167E+01
DAV:  11    -0.446731869651E+03   -0.78493E-04   -0.44196E-04   768   0.246E-01    0.126E+01
DAV:  12    -0.446731942946E+03   -0.73296E-04   -0.38199E-04   768   0.240E-01    0.947E+00
DAV:  13    -0.446732009281E+03   -0.66334E-04   -0.36078E-04   768   0.225E-01    0.714E+00
DAV:  14    -0.446732065411E+03   -0.56131E-04   -0.29737E-04   768   0.222E-01
   1 F= -.44673207E+03 E0= -.44673207E+03  d E =-.865679E-32
```

```
* Integrated atomic properties
# Integrable properties 1 to 4
# Id   cp   ncp   Name  Z   mult     Volume            Pop             Lap          electrons
  1    1    1      O    8   --   9.36748741E+01  9.25186437E+00 -5.82912561E+00  7.15592310E+00
  2    2    2      O    8   --   9.48586848E+01  9.24994761E+00  6.65743110E-02  7.29634779E+00
  3    3    3      O    8   --   9.30542491E+01  9.34895602E+00  1.13494361E+00  7.21855444E+00
  4    4    1      O    8   --   9.36748684E+01  9.25186415E+00 -5.82915634E+00  7.15592308E+00
  5    5    4      O    8   --   9.93779593E+01  9.11438230E+00 -1.99913619E+00  7.15855824E+00
  6    6    5      O    8   --   9.96805586E+01  9.14463549E+00 -8.79550553E+00  7.16756450E+00
  7    7    6      O    8   --   8.23108705E+01  9.24384732E+00  2.58826192E-01  7.27671584E+00
  8    8    7      O    8   --   9.49652007E+01  9.56420974E+00  2.50490219E+00  7.34478586E+00
  9    9    7      O    8   --   9.49651920E+01  9.56420909E+00  2.50491709E+00  7.34478558E+00
  10   10   6      O    8   --   8.23108730E+01  9.24384753E+00  2.58800580E-01  7.27671554E+00
  11   11   4      O    8   --   9.93779073E+01  9.11438164E+00 -1.99916465E+00  7.15855748E+00
  12   12   5      O    8   --   9.96805988E+01  9.14463569E+00 -8.79550639E+00  7.16756419E+00
  13   13   8      O    8   --   9.11295417E+01  9.26055289E+00 -3.90063010E+00  7.15358595E+00
  14   14   8      O    8   --   9.11295377E+01  9.26055235E+00 -3.90060026E+00  7.15358554E+00
  15   15   9      O    8   --   9.43408178E+01  9.09365030E+00  5.74654623E-02  7.15235438E+00
  16   16   10     O    8   --   9.77712848E+01  9.15178888E+00  1.34697632E-01  7.19395364E+00
  17   17   11     O    8   --   9.09704408E+01  9.33547202E+00  7.20958129E+00  7.30608582E+00
  18   18   9      O    8   --   9.43408333E+01  9.09365024E+00  5.75004946E-02  7.15235409E+00
  19   19   12     O    8   --   9.97474233E+01  9.23965661E+00  1.19420866E+00  7.17332829E+00
  20   20   13     O    8   --   9.98627964E+01  9.14005415E+00  1.01395731E+00  7.16992270E+00
  21   21   14     O    8   --   8.24472782E+01  9.29616188E+00  1.29662082E+00  7.28204117E+00
  22   22   15     O    8   --   9.53456945E+01  9.28517020E+00  2.62675191E+00  7.33407585E+00
  23   23   15     O    8   --   9.53457041E+01  9.28517052E+00  2.62673410E+00  7.33407566E+00
  24   24   14     O    8   --   8.24472955E+01  9.29616468E+00  1.29664228E+00  7.28204208E+00
  25   25   12     O    8   --   9.97473871E+01  9.23965546E+00  1.19419953E+00  7.17332764E+00
  26   26   13     O    8   --   9.98628212E+01  9.14005411E+00  1.01395342E+00  7.16992283E+00
  27   27   16     O    8   --   9.13997541E+01  9.11255480E+00  9.59247058E-02  7.15121541E+00
  28   28   16     O    8   --   9.13997385E+01  9.11255370E+00  9.58907258E-02  7.15121449E+00
  29   29   17     Sn   50  --   1.58069011E+02  4.74612210E+01 -8.00781263E-01  1.26310858E+01
  30   30   18     Sn   50  --   1.55664490E+02  4.70592031E+01  4.16912525E+00  1.26173396E+01
  31   31   19     Ba   56  --   1.57736474E+02  5.11225806E+01 -4.73877875E+00  8.35765473E+00
  32   32   19     Ba   56  --   1.57736483E+02  5.11225809E+01 -4.73885730E+00  8.35765455E+00
  33   33   20     Ba   56  --   1.51230393E+02  5.71200150E+01  3.62205041E+01  8.37099877E+00
  34   34   21     Ba   56  --   1.49470981E+02  5.40105086E+01  6.02767672E+00  8.34296631E+00
  35   35   22     Ba   56  --   1.56987656E+02  5.35565007E+01  8.38962178E-01  8.35720796E+00
  36   36   22     Ba   56  --   1.56987684E+02  5.35564998E+01  8.39035982E-01  8.35720707E+00
  37   37   23     Ba   56  --   1.51858786E+02  5.24688685E+01 -6.82840026E+00  8.37241841E+00
  38   38   24     Ba   56  --   1.50419357E+02  5.13973221E+01 -1.98995210E+00  8.33927700E+00
  39   39   25     W    74  --   6.30240422E+01  7.58725892E+01 -6.20223242E+00  1.09898148E+01
  40   40   25     W    74  --   6.30240217E+01  7.58726026E+01 -6.20216883E+00  1.09898152E+01
  41   41   26     W    74  --   6.05112397E+01  6.67242392E+01 -9.24874435E-02  1.09436764E+01
  42   42   27     W    74  --   6.29821830E+01  6.47190982E+01  2.28909691E-02  1.09843113E+01
  43   43   27     W    74  --   6.29822509E+01  6.47190772E+01  2.28738798E-02  1.09843134E+01
  44   44   28     W    74  --   6.07689665E+01  7.13320510E+01 -2.14167798E+00  1.09491819E+01
------------------------------------------------------------------------------------------------
  Sum                            4.54467421E+03  1.19669460E+03 -9.30766575E-12  3.60000004E+02
```

The error bar is the root of the sum of the squares of the two changes in each element's mean. It covers the settings and the choice between these two functionals, and not the choice of how to divide space.

| Element | First run (e) | Lighter settings (e) | HSE06 (e) | ± |
| --- | --- | --- | --- | --- |
| Ba | +1.627 | +1.628 | +1.643 | 0.015 |
| Sn | +1.355 | +1.355 | +1.376 | 0.021 |
| W | +2.978 | +2.971 | +3.026 | 0.056 |
| O | -1.200 | -1.199 | -1.216 | 0.018 |

Hirshfeld's rule divides space otherwise. It shares the density at each point among the atoms in proportion to their free, neutral densities, and usually gives smaller charges. Here it was applied to the smooth valence density of the first run.

```
* Integrated atomic properties
# Integrable properties 1 to 4
# Id   cp   ncp   Name  Z   mult     Volume            Pop             Lap          electrons
  1    1    1      O    8   --   5.86653775E+01  8.30709566E+00 -2.33400226E+00  6.29659820E+00
  2    2    2      O    8   --   5.60291458E+01  8.35484708E+00 -2.61854903E+00  6.31150851E+00
  3    3    3      O    8   --   5.74005149E+01  8.29942208E+00 -2.46095056E+00  6.31240716E+00
  4    4    1      O    8   --   5.86653775E+01  8.30709566E+00 -2.33400226E+00  6.29659820E+00
  5    5    4      O    8   --   6.08862122E+01  8.35242834E+00 -2.27163914E+00  6.30013573E+00
  6    6    5      O    8   --   6.05267538E+01  8.48574977E+00 -2.31910585E+00  6.29999564E+00
  7    7    6      O    8   --   5.16613751E+01  8.28524290E+00 -2.63895733E+00  6.28699121E+00
  8    8    7      O    8   --   5.56214163E+01  8.30891700E+00 -2.66851236E+00  6.32826826E+00
  9    9    7      O    8   --   5.56214163E+01  8.30891700E+00 -2.66851236E+00  6.32826826E+00
  10   10   6      O    8   --   5.16613751E+01  8.28524290E+00 -2.63895733E+00  6.28699121E+00
  11   11   4      O    8   --   6.08862122E+01  8.35242834E+00 -2.27163914E+00  6.30013573E+00
  12   12   5      O    8   --   6.05267538E+01  8.48574977E+00 -2.31910585E+00  6.29999564E+00
  13   13   8      O    8   --   5.60243359E+01  8.22621958E+00 -2.42246842E+00  6.24019791E+00
  14   14   8      O    8   --   5.60243359E+01  8.22621958E+00 -2.42246842E+00  6.24019791E+00
  15   15   9      O    8   --   5.88019143E+01  8.27712564E+00 -2.31819071E+00  6.29266168E+00
  16   16   10     O    8   --   5.95474500E+01  8.29485823E+00 -2.40523262E+00  6.30025697E+00
  17   17   11     O    8   --   5.45499802E+01  8.32901514E+00 -2.64449743E+00  6.31500231E+00
  18   18   9      O    8   --   5.88019143E+01  8.27712564E+00 -2.31819071E+00  6.29266168E+00
  19   19   12     O    8   --   6.07472616E+01  8.43679093E+00 -2.33605665E+00  6.30697083E+00
  20   20   13     O    8   --   6.03634811E+01  8.54981200E+00 -2.36277179E+00  6.30642725E+00
  21   21   14     O    8   --   5.14935092E+01  8.26946317E+00 -2.65810298E+00  6.29613720E+00
  22   22   15     O    8   --   5.56971450E+01  8.33445032E+00 -2.68180426E+00  6.32012241E+00
  23   23   15     O    8   --   5.56971450E+01  8.33445032E+00 -2.68180426E+00  6.32012241E+00
  24   24   14     O    8   --   5.14935092E+01  8.26946317E+00 -2.65810298E+00  6.29613720E+00
  25   25   12     O    8   --   6.07472616E+01  8.43679093E+00 -2.33605665E+00  6.30697083E+00
  26   26   13     O    8   --   6.03634811E+01  8.54981200E+00 -2.36277179E+00  6.30642725E+00
  27   27   16     O    8   --   5.60568317E+01  8.29675468E+00 -2.47295133E+00  6.23983666E+00
  28   28   16     O    8   --   5.60568317E+01  8.29675468E+00 -2.47295133E+00  6.23983666E+00
  29   29   17     Sn   50  --   1.78542636E+02  4.79422409E+01  2.18509123E+00  1.34973833E+01
  30   30   18     Sn   50  --   1.78387980E+02  4.76950658E+01  2.22228648E+00  1.34939618E+01
  31   31   19     Ba   56  --   2.27925021E+02  5.64950603E+01  4.29840600E+00  9.59296534E+00
  32   32   19     Ba   56  --   2.27925021E+02  5.64950603E+01  4.29840600E+00  9.59296534E+00
  33   33   20     Ba   56  --   2.21979153E+02  5.65195282E+01  4.45589025E+00  9.63885961E+00
  34   34   21     Ba   56  --   2.14980785E+02  5.35127541E+01  4.69204873E+00  9.62372030E+00
  35   35   22     Ba   56  --   2.26634204E+02  5.44594236E+01  4.31563834E+00  9.59833917E+00
  36   36   22     Ba   56  --   2.26634204E+02  5.44594236E+01  4.31563834E+00  9.59833917E+00
  37   37   23     Ba   56  --   2.24124991E+02  5.39175444E+01  4.38788993E+00  9.64112679E+00
  38   38   24     Ba   56  --   2.18287683E+02  5.35447717E+01  4.60515207E+00  9.61789349E+00
  39   39   25     W    74  --   1.34483580E+02  1.12780219E+02  4.67195195E+00  1.33032448E+01
  40   40   25     W    74  --   1.34483580E+02  1.12780219E+02  4.67195195E+00  1.33032448E+01
  41   41   26     W    74  --   1.29793578E+02  8.35024773E+01  4.99397881E+00  1.33147323E+01
  42   42   27     W    74  --   1.34909882E+02  6.88215815E+01  4.95758201E+00  1.32989149E+01
  43   43   27     W    74  --   1.34909882E+02  6.88215815E+01  4.95758201E+00  1.32989149E+01
  44   44   28     W    74  --   1.30053707E+02  7.25018132E+01  5.06886167E+00  1.33175346E+01
------------------------------------------------------------------------------------------------
  Sum                            4.54467421E+03  1.28778701E+03 -1.27968125E-09  3.60000001E+02
```

critic2 took 15.5 s, reading the grids included, with 16 threads (AMD EPYC).

| Element | Valence | Mean N | Hirshfeld charge (e) | Bader charge (e) |
| --- | --- | --- | --- | --- |
| Ba | 10 | 9.613 | +0.387 | +1.627 |
| Sn | 14 | 13.496 | +0.504 | +1.355 |
| W | 14 | 13.306 | +0.694 | +2.978 |
| O | 6 | 6.295 | -0.295 | -1.200 |

The nominal charges are oxidation states that were assumed with the composition, and not calculated, so they need not be this structure's. Against them the mean Bader charges are Ba +1.63 for +2 (81%), Sn +1.36 for +2 (68%), W +2.98 for +6 (50%) and O -1.20 for -2 (60%).

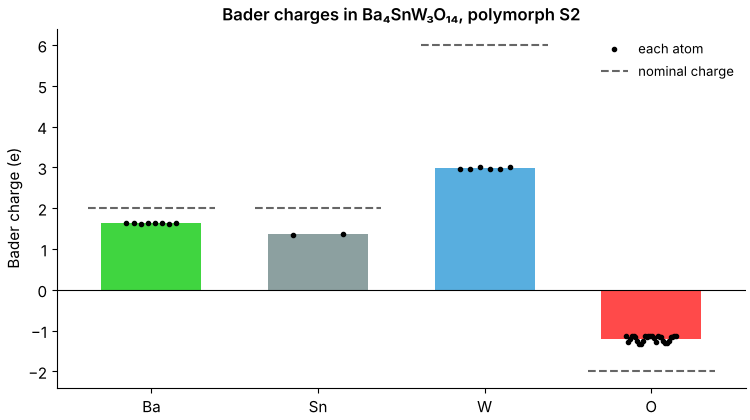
The Bader charge of each atom (dots) and each element's mean (bars), with the assumed nominal charges (dashed).

Neighbours are pairs with no third atom in the sphere that they span, and within 1.2 times either atom's nearest distance, with each distance scaled by the two covalent radii. A contact with under a fifth of the density of the densest one between the same elements is left out, as is one whose line dips twice. Along each pair's straight line the density of all electrons was interpolated, and its least value found. That lies close to the bond critical point of an unbent bond. It is low where closed shells touch, and higher where electrons are shared. Its place divides the distance into two radii.

| Pair | Distance (Å) | In the cell | Least density (e/Å³) | First radius (Å) | Second radius (Å) |
| --- | --- | --- | --- | --- | --- |
| W3–O16 | 1.802 | 2 | 1.434 | 0.96 | 0.85 |
| W1–O8 | 1.804 | 2 | 1.427 | 0.96 | 0.85 |
| W2–O9 | 1.808 | 2 | 1.422 | 0.96 | 0.85 |
| W4–O1 | 1.811 | 2 | 1.413 | 0.96 | 0.85 |
| W1–O4 | 1.812 | 2 | 1.416 | 0.96 | 0.85 |
| W3–O12 | 1.818 | 2 | 1.392 | 0.96 | 0.85 |
| W1–O5 | 1.821 | 2 | 1.388 | 0.97 | 0.86 |
| W3–O13 | 1.823 | 2 | 1.377 | 0.97 | 0.86 |
| W4–O10 | 1.838 | 1 | 1.322 | 0.97 | 0.86 |
| W2–O3 | 1.861 | 1 | 1.250 | 0.99 | 0.87 |
| W1–O6 | 1.923 | 2 | 1.040 | 1.02 | 0.90 |
| W3–O14 | 1.931 | 2 | 1.022 | 1.02 | 0.91 |
| W2–O2 | 1.956 | 1 | 0.966 | 1.04 | 0.92 |
| W4–O11 | 1.973 | 1 | 0.921 | 1.05 | 0.93 |
| W3–O15 | 2.015 | 2 | 0.831 | 1.07 | 0.95 |
| W1–O7 | 2.047 | 2 | 0.772 | 1.08 | 0.96 |
| W2–O6 | 2.088 | 2 | 0.681 | 1.09 | 1.00 |
| W4–O14 | 2.089 | 2 | 0.682 | 1.09 | 1.00 |
| Sn2–O11 | 2.074 | 1 | 0.629 | 1.06 | 1.02 |
| Sn1–O7 | 2.085 | 2 | 0.624 | 1.06 | 1.02 |
| Sn2–O15 | 2.094 | 2 | 0.607 | 1.07 | 1.03 |
| Sn1–O2 | 2.121 | 1 | 0.568 | 1.08 | 1.04 |
| Ba2–O4 | 2.604 | 2 | 0.259 | 1.41 | 1.20 |
| Ba5–O13 | 2.661 | 2 | 0.229 | 1.44 | 1.22 |
| Ba1–O13 | 2.667 | 2 | 0.226 | 1.44 | 1.23 |
| Ba1–O9 | 2.672 | 2 | 0.223 | 1.44 | 1.23 |
| Ba6–O12 | 2.687 | 2 | 0.214 | 1.45 | 1.24 |
| Ba2–O3 | 2.702 | 1 | 0.214 | 1.46 | 1.24 |
| Ba4–O1 | 2.718 | 2 | 0.202 | 1.47 | 1.25 |
| Ba5–O12 | 2.727 | 2 | 0.201 | 1.47 | 1.25 |
| Ba3–O1 | 2.728 | 2 | 0.199 | 1.47 | 1.25 |
| Ba4–O5 | 2.739 | 2 | 0.194 | 1.48 | 1.26 |
| Ba4–O1 | 2.750 | 2 | 0.191 | 1.49 | 1.26 |
| Ba6–O9 | 2.752 | 2 | 0.187 | 1.49 | 1.27 |
| Ba5–O14 | 2.769 | 2 | 0.187 | 1.50 | 1.27 |
| Ba1–O9 | 2.774 | 2 | 0.181 | 1.50 | 1.28 |
| Ba6–O16 | 2.781 | 2 | 0.178 | 1.50 | 1.28 |
| Ba1–O7 | 2.800 | 2 | 0.177 | 1.51 | 1.29 |
| Ba3–O5 | 2.803 | 2 | 0.168 | 1.51 | 1.29 |
| Ba5–O11 | 2.819 | 1 | 0.170 | 1.52 | 1.30 |
| Ba2–O5 | 2.824 | 2 | 0.167 | 1.52 | 1.30 |
| Ba4–O15 | 2.829 | 2 | 0.168 | 1.53 | 1.30 |
| Ba3–O8 | 2.863 | 2 | 0.150 | 1.55 | 1.32 |
| Ba6–O10 | 2.876 | 1 | 0.145 | 1.55 | 1.32 |
| Ba4–O4 | 2.877 | 2 | 0.142 | 1.55 | 1.32 |
| Ba3–O2 | 2.889 | 1 | 0.145 | 1.56 | 1.33 |
| Ba1–O3 | 2.896 | 2 | 0.144 | 1.56 | 1.33 |
| Ba4–O10 | 2.947 | 2 | 0.130 | 1.59 | 1.36 |
| Ba3–O4 | 2.966 | 2 | 0.122 | 1.60 | 1.36 |
| Ba3–O6 | 2.973 | 2 | 0.121 | 1.61 | 1.37 |
| Ba4–O15 | 2.990 | 2 | 0.124 | 1.61 | 1.38 |
| Ba4–O14 | 2.991 | 2 | 0.116 | 1.62 | 1.38 |
| Ba6–O13 | 3.000 | 2 | 0.116 | 1.62 | 1.38 |
| Ba4–O16 | 3.002 | 2 | 0.111 | 1.62 | 1.38 |
| Ba2–O6 | 3.006 | 2 | 0.120 | 1.62 | 1.38 |
| Ba1–O8 | 3.008 | 2 | 0.111 | 1.62 | 1.38 |
| Ba1–O12 | 3.009 | 2 | 0.109 | 1.62 | 1.38 |
| Ba1–O7 | 3.014 | 2 | 0.120 | 1.63 | 1.39 |
| Ba2–O8 | 3.042 | 2 | 0.106 | 1.64 | 1.40 |
| Ba4–O11 | 3.070 | 2 | 0.105 | 1.66 | 1.41 |
| Ba1–O2 | 3.099 | 2 | 0.100 | 1.67 | 1.43 |
| Ba5–O16 | 3.138 | 2 | 0.087 | 1.69 | 1.44 |
| Ba1–O6 | 3.195 | 2 | 0.083 | 1.69 | 1.50 |
| Ba1–Sn1 | 3.563 | 2 | 0.070 | 1.78 | 1.78 |
| Ba4–Sn2 | 3.638 | 2 | 0.062 | 1.82 | 1.82 |
| Ba2–Sn1 | 3.759 | 1 | 0.052 | 1.88 | 1.88 |
| Ba5–Sn1 | 3.788 | 1 | 0.070 | 1.78 | 2.01 |
| Ba2–Sn2 | 3.819 | 1 | 0.064 | 1.79 | 2.02 |

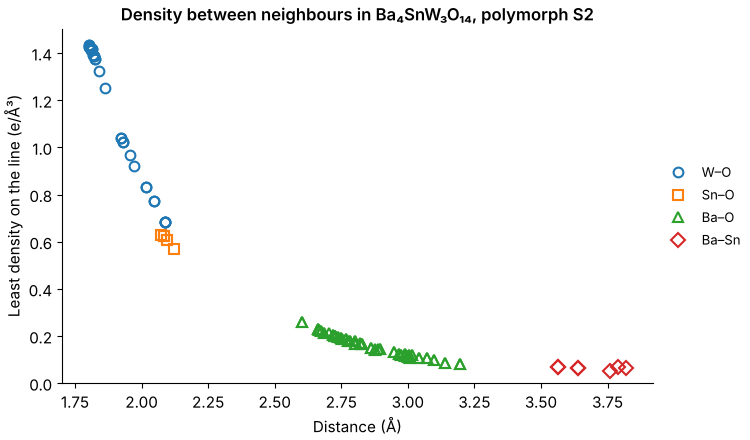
The least electron density on the straight line between each pair of neighbours, against their distance.

This is the density in e/Å³ along the densest contact of each pair of elements, against the share of the way from the first atom to the second.

| Share | W–O, 1.80 Å | Sn–O, 2.07 Å | Ba–O, 2.60 Å | Ba–Sn, 3.56 Å |
| --- | --- | --- | --- | --- |
| 0.15 | 136 | 31.9 | 29.4 | 7.58 |
| 0.20 | 41.3 | 20.8 | 8.6 | 2.38 |
| 0.25 | 16.2 | 11.1 | 3.2 | 1.25 |
| 0.30 | 8.4 | 5.16 | 1.8 | 0.64 |
| 0.35 | 4.81 | 2.4 | 1.13 | 0.309 |
| 0.40 | 2.89 | 1.23 | 0.7 | 0.152 |
| 0.45 | 1.91 | 0.77 | 0.433 | 0.0872 |
| 0.50 | 1.5 | 0.633 | 0.295 | 0.0699 |
| 0.55 | 1.46 | 0.672 | 0.259 | 0.0799 |
| 0.60 | 1.67 | 0.851 | 0.314 | 0.114 |
| 0.65 | 2.13 | 1.21 | 0.478 | 0.187 |
| 0.70 | 2.86 | 1.82 | 0.826 | 0.355 |
| 0.75 | 3.93 | 2.78 | 1.51 | 0.842 |
| 0.80 | 5.3 | 4.2 | 2.75 | 2.66 |
| 0.85 | 7.12 | 6.02 | 4.8 | 9.82 |

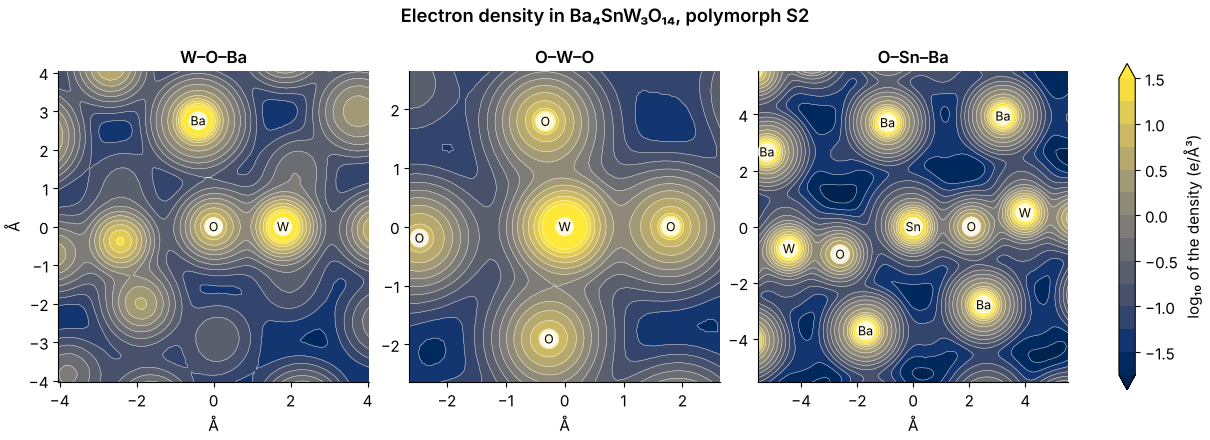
The density of all electrons in planes through W–O–Ba, O–W–O and O–Sn–Ba, with contours a quarter of a decade apart. Atoms within 0.35 Å of a plane are labelled.

The electron localisation function, ELF, is near 1 where electrons pair, 0.5 in a uniform gas, and near 0 between closed shells. It was found from the smooth valence orbitals on a grid of 48×48×90 points, so it is only qualitative near a nucleus, and means nothing inside the cores. These are its values along the same lines.

| Share | W–O | Sn–O | Ba–O | Ba–Sn |
| --- | --- | --- | --- | --- |
| 0.25 | 0.84 | 0.04 | 0.87 | 0.90 |
| 0.30 | 0.80 | 0.10 | 0.89 | 0.84 |
| 0.35 | 0.69 | 0.18 | 0.87 | 0.65 |
| 0.40 | 0.51 | 0.22 | 0.76 | 0.26 |
| 0.45 | 0.34 | 0.22 | 0.47 | 0.06 |
| 0.50 | 0.30 | 0.24 | 0.17 | 0.04 |
| 0.55 | 0.41 | 0.36 | 0.11 | 0.07 |
| 0.60 | 0.60 | 0.58 | 0.24 | 0.15 |
| 0.65 | 0.74 | 0.75 | 0.55 | 0.21 |
| 0.70 | 0.79 | 0.81 | 0.78 | 0.27 |
| 0.75 | 0.76 | 0.81 | 0.85 | 0.31 |

| Pair | Mean ELF where the density is least |
| --- | --- |
| W–O | 0.31 |
| Sn–O | 0.25 |
| Ba–O | 0.07 |
| Ba–Sn | 0.04 |

Its maxima above 0.6 that lie over 0.45 Å from every nucleus mark bonding pairs, lone pairs, or the closed outer shell of an anion or a cation. One this close to a heavy atom can lie inside its core. In a void with almost no density the function is unreliable. Those over 0.5 Å beyond the nearest atom's covalent radius aren't listed. This is the highest beside each site.

| Nearest site | ELF | Fractional position | Distance (Å) | Next nearest | Its distance (Å) |
| --- | --- | --- | --- | --- | --- |
| Ba2 | 0.92 | 0.042 0.042 0.822 | 0.82 | O4 | 2.36 |
| Ba1 | 0.92 | 0.208 0.646 0.567 | 0.84 | O8 | 2.38 |
| Ba6 | 0.91 | 0.396 0.396 0.244 | 0.84 | O10 | 2.45 |
| Ba5 | 0.91 | 0.021 0.021 0.333 | 0.89 | O12 | 2.47 |
| Ba4 | 0.91 | 0.208 0.625 0.067 | 0.84 | O16 | 2.36 |
| Ba3 | 0.91 | 0.583 0.604 0.756 | 0.83 | O6 | 2.22 |
| O12 | 0.88 | 0.354 0.188 0.344 | 0.58 | W3 | 2.38 |
| W3 | 0.87 | 0.438 0.938 0.278 | 0.47 | O12 | 1.59 |
| W4 | 0.87 | 0.583 0.583 0.022 | 0.46 | O1 | 1.62 |
| O4 | 0.87 | 0.125 0.312 0.844 | 0.62 | Ba2 | 2.17 |
| W2 | 0.87 | 0.646 0.646 0.522 | 0.46 | O9 | 1.62 |
| W1 | 0.87 | 0.479 0.958 0.756 | 0.48 | O5 | 1.72 |
| O9 | 0.87 | 0.729 0.396 0.444 | 0.62 | W2 | 2.41 |
| O5 | 0.87 | 0.708 0.896 0.856 | 0.59 | W1 | 2.32 |
| O1 | 0.87 | 0.417 0.729 0.933 | 0.59 | W4 | 2.40 |
| O10 | 0.87 | 0.396 0.396 0.111 | 0.62 | W4 | 2.42 |
| O13 | 0.87 | 0.729 0.938 0.356 | 0.57 | Ba5 | 2.27 |
| O3 | 0.86 | 0.917 0.917 0.600 | 0.59 | Ba2 | 2.23 |
| O2 | 0.86 | 0.417 0.417 0.622 | 0.62 | Sn1 | 2.15 |
| O7 | 0.86 | 0.938 0.271 0.611 | 0.60 | Ba1 | 2.21 |
| O16 | 0.86 | 0.646 0.188 0.244 | 0.59 | W3 | 1.91 |
| O8 | 0.86 | 0.792 0.292 0.744 | 0.57 | W1 | 1.92 |
| O15 | 0.86 | 0.021 0.354 0.100 | 0.63 | Sn2 | 2.15 |
| Sn2 | 0.86 | 0.146 0.125 0.944 | 1.51 | Ba2 | 2.52 |
| O11 | 0.85 | 0.917 0.917 0.100 | 0.57 | Sn2 | 1.97 |
| O14 | 0.85 | 0.604 0.875 0.122 | 0.60 | W4 | 1.96 |
| O6 | 0.85 | 0.500 0.771 0.622 | 0.60 | W2 | 1.87 |
| Sn1 | 0.84 | 0.021 0.125 0.444 | 1.52 | Ba5 | 2.48 |

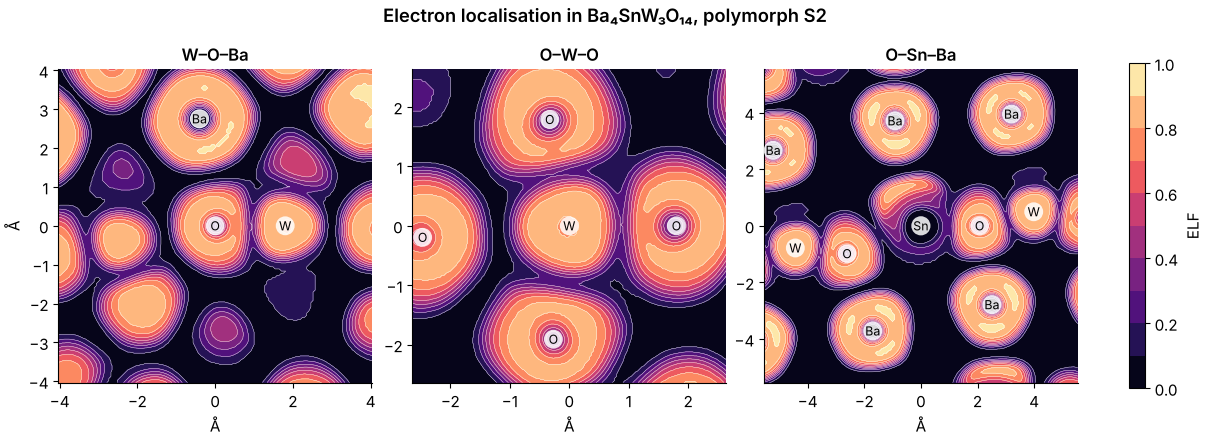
The electron localisation function of the valence electrons in planes through W–O–Ba, O–W–O and O–Sn–Ba. Atoms within 0.35 Å of a plane are labelled, and values inside their cores mean nothing. Any specks or ragged edges where the density is low are numerical noise.

VASP averages an electron's electrostatic energy in the smooth density over a small sphere round each nucleus. Between atoms of one element, a lower energy tends to bind the core electrons more tightly. It isn't a core level, which also feels exchange and correlation, and the true shape of the atom's own shells inside its sphere. So calculated core levels can split by more or less. These are VASP's values in eV, with the atoms in order of atomic number.

```
 average (electrostatic) potential at core
       1-118.3904       2-118.1800       3-118.1132       4-118.3904       5-118.3245
       6-118.3282       7-118.2733       8-118.1930       9-118.1930      10-118.2733
      11-118.3245      12-118.3282      13-119.1087      14-119.1087      15-118.5103
      16-118.1450      17-118.0172      18-118.5103      19-118.2258      20-118.2999
      21-118.1447      22-118.2245      23-118.2245      24-118.1447      25-118.2258
      26-118.2999      27-119.1075      28-119.1075      29 -80.1002      30 -80.0433
      31 -86.1264      32 -86.1264      33 -85.7541      34 -85.7679      35 -86.0699
      36 -86.0699      37 -85.6349      38 -85.7068      39-100.1662      40-100.1662
      41-100.0820      42-100.1318      43-100.1318      44 -99.9663
```

| Site | Energy at the core (eV) | Below the element's mean (eV) | Madelung potential of the Bader charges (V) | Of the nominal charges (V) |
| --- | --- | --- | --- | --- |
| Ba1 | -86.126 | +0.22 | -14.23 | -19.12 |
| Ba2 | -85.754 | -0.15 | -14.12 | -18.82 |
| Ba3 | -85.768 | -0.14 | -15.15 | -19.85 |
| Ba4 | -86.070 | +0.16 | -14.38 | -19.37 |
| Ba5 | -85.635 | -0.27 | -14.36 | -18.98 |
| Ba6 | -85.707 | -0.20 | -15.08 | -20.19 |
| Sn1 | -80.100 | +0.03 | -14.85 | -23.45 |
| Sn2 | -80.043 | -0.03 | -15.21 | -24.07 |
| W1 | -100.166 | +0.06 | -31.96 | -59.87 |
| W2 | -100.082 | -0.03 | -32.78 | -60.74 |
| W3 | -100.132 | +0.02 | -32.08 | -60.01 |
| W4 | -99.966 | -0.14 | -32.87 | -60.91 |
| O1 | -118.390 | +0.01 | +13.17 | +23.66 |
| O2 | -118.180 | -0.20 | +13.48 | +23.01 |
| O3 | -118.113 | -0.27 | +13.53 | +23.81 |
| O4 | -118.325 | -0.06 | +13.19 | +23.67 |
| O5 | -118.328 | -0.05 | +13.38 | +23.95 |
| O6 | -118.273 | -0.11 | +15.20 | +28.82 |
| O7 | -118.193 | -0.19 | +13.81 | +22.48 |
| O8 | -119.109 | +0.73 | +14.01 | +27.68 |
| O9 | -118.510 | +0.13 | +13.32 | +23.86 |
| O10 | -118.145 | -0.24 | +13.34 | +24.13 |
| O11 | -118.017 | -0.37 | +13.18 | +22.09 |
| O12 | -118.226 | -0.16 | +13.26 | +23.50 |
| O13 | -118.300 | -0.08 | +13.55 | +24.09 |
| O14 | -118.145 | -0.24 | +15.12 | +28.58 |
| O15 | -118.225 | -0.16 | +13.69 | +22.40 |
| O16 | -119.108 | +0.72 | +14.02 | +27.56 |

The Madelung potentials are Ewald sums over point charges at the other nuclei. A higher one binds electrons more tightly, but it leaves out the atom's own charge and the shapes of its neighbours, so it need not follow small shifts. Their energy, E = ½ Σ qV, is -14.42 eV per atom with the Bader charges and -45.00 with the nominal ones.

## Thermal expansion and heat capacity of polymorph S2

The phonons here are calculated in the learned interatomic potential that was used for the structure search.

A harmonic crystal doesn't expand. A real one does because its frequencies change with strain, so that straining it can lower the phonons' free energy at the cost of some elastic energy. Two routes are taken. The first expands to first order about the static structure, which gives every direction. The second finds the least of the free energy over several volumes, which also gives the bulk modulus against temperature, but it keeps the static shape of the cell at each volume. Neither includes the change of frequency that the phonons' own amplitudes bring.

### Polymorph S2

The structure (Cm, 44 atoms) was taken from DFT and relaxed again in the learned potential, since phonons need a structure at rest in the forces that are used. Its volume went from 15.306 to 15.203 Å³ per atom, a change of −0.7%, and the furthest that an atom moved within the cell was 0.031 Å. The conventional cell is then a = 8.496, b = 11.538 and c = 14.282 Å, with α = 90.0°, β = 107.1° and γ = 90.0°.

The force constants come from moving each of the 44 atoms of the primitive cell by ±0.02 Å along three axes, in a supercell of 3124 atoms whose shortest repeat is 37.1 Å. On a mesh of 10×10×4 wave vectors, which avoids Γ, the frequencies reach 27.30 THz and average 9.79 THz. As interpolated, the lowest is imaginary, at 0.48i THz, and the 0.02% of the modes that are imaginary or under 0.1 THz are left out of every sum.

The softest interpolated modes were calculated again in supercells that hold their wave vectors, which are given in the conventional cell's reciprocal axes.

| q | Atoms in the supercell | Lowest mode as interpolated (THz) | Calculated directly (THz) |
| --- | --- | --- | --- |
| (−1/6, 0, 1/6) | 528 | 0.58i | 0.45 |
| (1/4, 0, −1/4) | 352 | 0.48i | 0.68 |

The mesh's modes are spread as follows, per atom of the crystal. Each mode is divided among the elements by their shares of its kinetic energy.

| Frequency (THz) | All | O | Sn | Ba | W |
| --- | --- | --- | --- | --- | --- |
| 0.00 to 0.91 | 0.0113 | 0.0017 | 0.0009 | 0.0043 | 0.0043 |
| 0.91 to 1.82 | 0.1411 | 0.0267 | 0.0076 | 0.0600 | 0.0467 |
| 1.82 to 2.73 | 0.3108 | 0.0383 | 0.0154 | 0.1943 | 0.0627 |
| 2.73 to 3.64 | 0.3108 | 0.0523 | 0.0248 | 0.1640 | 0.0697 |
| 3.64 to 4.55 | 0.2167 | 0.0661 | 0.0217 | 0.0746 | 0.0544 |
| 4.55 to 5.46 | 0.1740 | 0.0682 | 0.0334 | 0.0282 | 0.0442 |
| 5.46 to 6.37 | 0.1253 | 0.0796 | 0.0181 | 0.0078 | 0.0198 |
| 6.37 to 7.28 | 0.1210 | 0.1004 | 0.0043 | 0.0038 | 0.0125 |
| 7.28 to 8.19 | 0.1198 | 0.1036 | 0.0028 | 0.0024 | 0.0110 |
| 8.19 to 9.10 | 0.1406 | 0.1228 | 0.0020 | 0.0017 | 0.0140 |
| 9.10 to 10.01 | 0.1318 | 0.1186 | 0.0014 | 0.0012 | 0.0107 |
| 10.01 to 10.92 | 0.1218 | 0.1120 | 0.0005 | 0.0008 | 0.0085 |
| 10.92 to 11.83 | 0.1247 | 0.1159 | 0.0002 | 0.0005 | 0.0081 |
| 11.83 to 12.74 | 0.1747 | 0.1666 | 0.0003 | 0.0006 | 0.0072 |
| 12.74 to 13.65 | 0.0932 | 0.0902 | 0.0002 | 0.0003 | 0.0025 |
| 13.65 to 14.56 | 0.0456 | 0.0439 | 0.0001 | 0.0002 | 0.0014 |
| 15.47 to 16.38 | 0.0653 | 0.0632 | 0.0013 | 0.0001 | 0.0008 |
| 16.38 to 17.29 | 0.0256 | 0.0246 | 0.0003 | 0.0000 | 0.0006 |
| 17.29 to 18.20 | 0.0051 | 0.0048 | 0.0001 | 0.0000 | 0.0002 |
| 18.20 to 19.11 | 0.0227 | 0.0217 | 0.0002 | 0.0000 | 0.0008 |
| 19.11 to 20.02 | 0.0660 | 0.0629 | 0.0001 | 0.0001 | 0.0029 |
| 20.02 to 20.93 | 0.0300 | 0.0283 | 0.0001 | 0.0000 | 0.0016 |
| 20.93 to 21.84 | 0.0566 | 0.0528 | 0.0001 | 0.0001 | 0.0036 |
| 21.84 to 22.75 | 0.0848 | 0.0788 | 0.0001 | 0.0001 | 0.0058 |
| 22.75 to 23.66 | 0.0917 | 0.0837 | 0.0000 | 0.0001 | 0.0079 |
| 23.66 to 24.57 | 0.0501 | 0.0455 | 0.0000 | 0.0001 | 0.0044 |
| 24.57 to 25.48 | 0.0020 | 0.0019 | 0.0000 | 0.0000 | 0.0002 |
| 25.48 to 26.39 | 0.0460 | 0.0446 | 0.0001 | 0.0000 | 0.0013 |
| 26.39 to 27.30 | 0.0903 | 0.0891 | 0.0001 | 0.0000 | 0.0011 |

#### Heat capacity and entropy

With x = hν/kT, a mode adds k·x²eˣ/(eˣ − 1)² to the heat capacity, k[x/(eˣ − 1) − ln(1 − e⁻ˣ)] to the entropy, and hν/2 + kT ln(1 − e⁻ˣ) to the free energy. These are averaged over the mesh, and given per atom. The mean square frequency is 149.94 THz², which corresponds to a Debye temperature of (h/k)·√(5⟨ν²⟩/3) = 759 K.

| T (K) | Free energy (meV) | Energy (meV) | Entropy (k) | Cv (k) | Cv (J/(g K)) |
| --- | --- | --- | --- | --- | --- |
| 0 | 60.72 | 60.72 | 0.0000 | 0.0000 | 0.0000 |
| 30 | 60.64 | 60.94 | 0.1191 | 0.2856 | 0.0362 |
| 40 | 60.49 | 61.27 | 0.2255 | 0.4615 | 0.0585 |
| 50 | 60.24 | 61.74 | 0.3463 | 0.6248 | 0.0792 |
| 75 | 59.15 | 63.47 | 0.6676 | 0.9700 | 0.1229 |
| 100 | 57.37 | 65.87 | 0.9862 | 1.2498 | 0.1584 |
| 125 | 54.91 | 68.82 | 1.2909 | 1.4820 | 0.1878 |
| 150 | 51.82 | 72.23 | 1.5787 | 1.6762 | 0.2124 |
| 200 | 43.86 | 80.14 | 2.1049 | 1.9796 | 0.2508 |
| 250 | 33.77 | 89.17 | 2.5717 | 2.2014 | 0.2789 |
| 300 | 21.77 | 99.03 | 2.9883 | 2.3658 | 0.2998 |
| 350 | 8.08 | 109.50 | 3.3627 | 2.4889 | 0.3154 |
| 400 | −7.15 | 120.43 | 3.7014 | 2.5820 | 0.3272 |
| 450 | −23.78 | 131.72 | 4.0098 | 2.6533 | 0.3362 |
| 500 | −41.67 | 143.27 | 4.2923 | 2.7088 | 0.3432 |
| 600 | −80.87 | 166.98 | 4.7937 | 2.7874 | 0.3532 |
| 700 | −124.09 | 191.23 | 5.2275 | 2.8387 | 0.3597 |
| 800 | −170.82 | 215.86 | 5.6090 | 2.8738 | 0.3642 |
| 900 | −220.64 | 240.74 | 5.9490 | 2.8987 | 0.3673 |
| 1000 | −273.25 | 265.80 | 6.2554 | 2.9170 | 0.3696 |

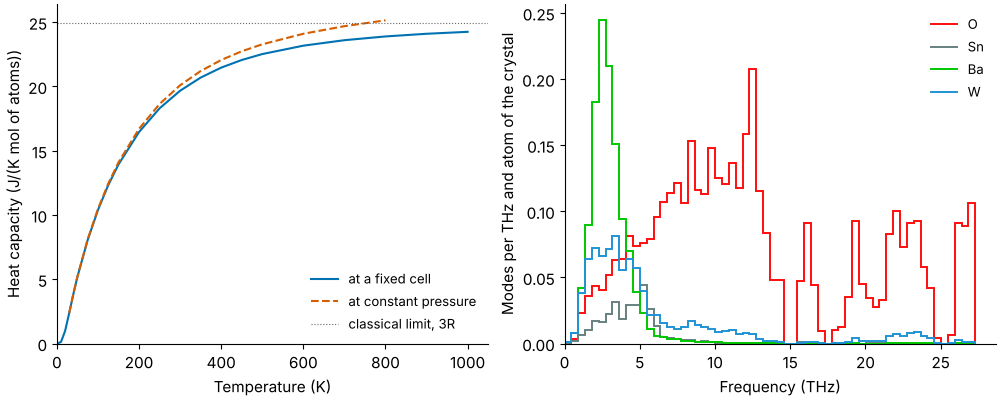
The lattice's heat capacity in S2 (left), and the density of the phonons from which it comes, divided among the elements by their shares of each mode's kinetic energy (right). The curve at constant pressure ends before the strain from warming passes 1.7% in the mean or 3% in one direction.

#### Stiffness

The cell was strained by ±0.6% in each of the six Voigt directions, with shears as engineering strains, and its atoms were relaxed each time. x, y and z are the Cartesian axes in which the conventional cell's unit vectors are a = (1.000, 0.000, 0.000), b = (0.000, 1.000, 0.000), c = (−0.295, 0.000, 0.956). Stresses are in GPa, and positive in tension.

| Strain | xx | yy | zz | yz | xz | xy | Energy (meV/atom) | Largest shift (Å) |
| --- | --- | --- | --- | --- | --- | --- | --- | --- |
| +xx | 0.376 | 0.363 | 0.151 | 0.000 | 0.006 | 0.000 | 0.107 | 0.023 |
| −xx | −0.390 | −0.376 | −0.151 | 0.000 | −0.004 | 0.000 | 0.110 | 0.023 |
| +yy | 0.358 | 0.912 | 0.139 | 0.000 | −0.006 | 0.000 | 0.264 | 0.017 |
| −yy | −0.379 | −0.957 | −0.145 | 0.000 | 0.005 | 0.000 | 0.273 | 0.017 |
| +zz | 0.145 | 0.137 | 0.656 | 0.000 | −0.035 | 0.000 | 0.192 | 0.025 |
| −zz | −0.156 | −0.147 | −0.711 | 0.000 | 0.034 | 0.000 | 0.202 | 0.026 |
| +yz | 0.000 | −0.001 | −0.004 | 0.130 | 0.000 | −0.019 | 0.037 | 0.013 |
| −yz | 0.000 | 0.000 | −0.004 | −0.130 | 0.000 | 0.019 | 0.040 | 0.013 |
| +xz | 0.003 | −0.008 | −0.037 | 0.000 | 0.186 | 0.000 | 0.053 | 0.013 |
| −xz | −0.005 | 0.004 | 0.032 | 0.000 | −0.186 | 0.000 | 0.056 | 0.013 |
| +xy | −0.008 | −0.010 | −0.006 | −0.020 | −0.001 | 0.419 | 0.119 | 0.023 |
| −xy | −0.008 | −0.009 | −0.005 | 0.019 | −0.001 | −0.419 | 0.122 | 0.023 |

Each column of the stiffness is the difference between two such stresses over 0.012. So C₁₁ = (0.376 − (−0.390))/0.012 = 63.8 GPa. Making the matrix symmetric and giving it the relaxed structure's symmetry changes no entry by more than 0.1 GPa.

| C (GPa) | xx | yy | zz | yz | xz | xy |
| --- | --- | --- | --- | --- | --- | --- |
| xx | 63.8 | 61.5 | 25.1 | 0.0 | 0.7 | 0.0 |
| yy | 61.5 | 155.7 | 23.7 | 0.0 | −1.0 | 0.0 |
| zz | 25.1 | 23.7 | 113.9 | 0.0 | −5.8 | 0.0 |
| yz | 0.0 | 0.0 | 0.0 | 21.7 | 0.0 | −3.2 |
| xz | 0.7 | −1.0 | −5.8 | 0.0 | 31.1 | 0.0 |
| xy | 0.0 | 0.0 | 0.0 | −3.2 | 0.0 | 69.9 |

Its least eigenvalue is 21.5 GPa, so it resists every strain. Its inverse is the compliance S, and one over the sum of S's upper left nine entries is the static bulk modulus under even pressure, 52.0 GPa.

#### Grüneisen parameters

The force constants were calculated again in each of the twelve strained cells. A mode with eigenvector e and angular frequency ω then has γᵢ = −⟨e|∂D/∂εᵢ|e⟩/(2ω²) = −∂ln ω/∂εᵢ, where D is the dynamical matrix, and its volume parameter is the mean of γ along x, y and z. The optical modes at Γ are these. Each tensor is given the relaxed structure's symmetry, since a supercell can have less. Modes within 0.005 THz share their mean. No separate long-range electric term is added to the phonons, so the splitting of longitudinal from transverse optical modes is missing at Γ and rough near it.

| Mode | THz | Mostly | γ xx | γ yy | γ zz | γ volume |
| --- | --- | --- | --- | --- | --- | --- |
| 4 | 0.82 | W 39% | 2.46 | 2.98 | 9.72 | 5.05 |
| 5 | 1.01 | O 43% | 8.60 | 2.10 | 10.10 | 6.93 |
| 6 | 1.14 | Ba 39% | 0.33 | 1.83 | 1.03 | 1.07 |
| 7 | 1.47 | Ba 45% | 16.80 | 3.84 | 2.51 | 7.72 |
| 8 | 1.51 | Ba 48% | 11.68 | 3.90 | 0.88 | 5.49 |
| 9 | 1.74 | Ba 71% | 2.03 | 1.92 | 3.45 | 2.47 |
| 10 | 1.79 | Ba 64% | 2.14 | 1.19 | 2.57 | 1.97 |
| 11 | 1.84 | Ba 52% | 2.59 | 3.04 | 2.43 | 2.69 |
| 12 | 1.96 | Ba 49% | 2.83 | 1.52 | 2.16 | 2.17 |
| 13 | 1.96 | Ba 60% | 2.83 | 1.52 | 2.16 | 2.17 |
| 14 | 2.06 | Ba 78% | −1.00 | 2.62 | 1.40 | 1.01 |
| 15 | 2.15 | Ba 57% | 1.68 | 0.28 | 2.31 | 1.42 |
| 16 | 2.16 | Ba 71% | 0.73 | 2.85 | 3.14 | 2.24 |
| 17 | 2.26 | Ba 57% | 0.91 | 0.90 | 2.30 | 1.37 |
| 18 | 2.30 | Ba 76% | 0.57 | 0.81 | 2.79 | 1.39 |
| 19 | 2.33 | Ba 64% | 2.56 | 0.28 | 0.73 | 1.19 |
| 20 | 2.48 | Ba 73% | 1.69 | 1.00 | 1.60 | 1.43 |
| 21 | 2.53 | Ba 66% | 2.30 | 0.61 | 1.63 | 1.51 |
| 22 | 2.70 | Ba 79% | 1.24 | 1.04 | 3.29 | 1.86 |
| 23 | 2.81 | Ba 51% | 2.14 | 1.08 | 1.86 | 1.69 |
| 24 | 2.84 | Ba 34% | 2.96 | 1.62 | 3.27 | 2.62 |
| 25 | 2.94 | Ba 91% | 0.37 | 0.47 | 3.70 | 1.51 |
| 26 | 2.98 | Ba 55% | 2.43 | 0.95 | 5.38 | 2.92 |
| 27 | 3.01 | Ba 37% | 2.72 | 1.36 | 3.80 | 2.63 |
| 28 | 3.08 | Ba 63% | 2.51 | 3.30 | 1.58 | 2.46 |
| 29 | 3.11 | Ba 51% | 0.90 | 1.66 | 2.59 | 1.72 |
| 30 | 3.27 | Ba 61% | 2.05 | 1.45 | 2.49 | 1.99 |
| 31 | 3.28 | O 45% | 2.05 | 1.45 | 2.49 | 1.99 |
| 32 | 3.58 | Ba 46% | 1.83 | 3.97 | 2.17 | 2.66 |
| 33 | 3.59 | Ba 44% | 0.20 | 1.75 | 0.66 | 0.87 |
| 34 | 3.63 | Ba 45% | 0.09 | 1.61 | 0.43 | 0.71 |
| 35 | 3.75 | W 43% | 0.75 | 1.70 | 0.62 | 1.02 |
| 36 | 3.79 | Ba 45% | 2.09 | 2.96 | 0.43 | 1.83 |
| 37 | 4.00 | O 38% | 0.85 | 1.72 | 2.43 | 1.67 |
| 38 | 4.14 | Ba 53% | 3.04 | 3.43 | 0.78 | 2.42 |
| 39 | 4.31 | W 44% | 0.72 | 0.47 | 2.07 | 1.08 |
| 40 | 4.32 | O 38% | 2.14 | 2.73 | 0.82 | 1.89 |
| 41 | 4.45 | O 34% | 2.90 | 2.65 | 0.49 | 2.01 |
| 42 | 4.47 | W 44% | 1.64 | 1.91 | 0.84 | 1.46 |
| 43 | 4.54 | Ba 37% | 2.84 | 2.42 | 0.64 | 1.97 |
| 44 | 4.65 | Ba 32% | 1.33 | 1.74 | 1.03 | 1.36 |
| 45 | 4.80 | Sn 32% | 1.31 | 1.68 | 1.97 | 1.66 |
| 46 | 4.94 | O 38% | 0.76 | 1.55 | 1.23 | 1.18 |
| 47 | 4.96 | W 38% | 2.67 | 2.49 | 0.58 | 1.91 |
| 48 | 5.12 | W 38% | 1.07 | 1.95 | 0.53 | 1.18 |
| 49 | 5.23 | Sn 41% | 0.96 | 1.62 | 1.10 | 1.23 |
| 50 | 5.35 | O 34% | 0.41 | 1.24 | 1.05 | 0.90 |
| 51 | 5.35 | Sn 28% | 1.44 | 1.70 | 0.29 | 1.14 |
| 52 | 5.38 | O 63% | 1.77 | 2.57 | 0.81 | 1.72 |
| 53 | 5.49 | O 50% | 1.50 | 2.15 | 1.21 | 1.62 |
| 54 | 5.94 | O 72% | 2.28 | 2.36 | 0.77 | 1.80 |
| 55 | 5.99 | O 61% | 0.16 | 1.21 | 0.31 | 0.56 |
| 56 | 6.20 | O 82% | 1.96 | 2.17 | 0.72 | 1.62 |
| 57 | 6.25 | O 76% | 1.21 | 1.30 | 1.18 | 1.23 |
| 58 | 6.38 | O 88% | 2.43 | 2.12 | 0.54 | 1.70 |
| 59 | 6.69 | O 88% | 1.31 | 1.44 | 0.62 | 1.12 |
| 60 | 6.73 | O 82% | 1.38 | 1.20 | 1.05 | 1.21 |
| 61 | 6.83 | O 76% | 0.94 | 1.59 | 0.68 | 1.07 |
| 62 | 6.99 | O 82% | 1.47 | 2.30 | 1.18 | 1.65 |
| 63 | 7.21 | O 89% | 1.61 | 1.07 | 0.52 | 1.06 |
| 64 | 7.34 | O 88% | 1.50 | 1.27 | 0.84 | 1.20 |
| 65 | 7.75 | O 84% | 0.55 | 0.29 | 1.07 | 0.64 |
| 66 | 7.84 | O 83% | 0.61 | 0.25 | 1.02 | 0.63 |
| 67 | 7.87 | O 93% | 1.73 | 1.54 | 1.05 | 1.44 |
| 68 | 8.26 | O 88% | 0.88 | 0.80 | 0.82 | 0.84 |
| 69 | 8.38 | O 87% | 0.85 | 0.76 | 0.88 | 0.83 |
| 70 | 8.38 | O 92% | 0.85 | 0.76 | 0.88 | 0.83 |
| 71 | 8.47 | O 95% | 1.15 | 0.75 | 0.45 | 0.78 |
| 72 | 8.70 | O 87% | 0.11 | 0.41 | 0.35 | 0.29 |
| 73 | 8.90 | O 88% | 1.21 | 0.38 | 0.37 | 0.65 |
| 74 | 9.16 | O 92% | 0.55 | 0.58 | 0.57 | 0.57 |
| 75 | 9.24 | O 86% | −0.38 | 0.49 | 0.24 | 0.12 |
| 76 | 9.38 | O 84% | 0.74 | 0.55 | 0.07 | 0.46 |
| 77 | 9.58 | O 91% | 0.12 | 0.30 | 0.86 | 0.43 |
| 78 | 9.71 | O 96% | 0.50 | 0.80 | 0.19 | 0.50 |
| 79 | 9.95 | O 94% | 0.46 | 0.55 | 0.31 | 0.44 |
| 80 | 10.03 | O 93% | 0.75 | 0.68 | 0.33 | 0.59 |
| 81 | 10.05 | O 93% | 0.19 | 0.58 | 0.53 | 0.44 |
| 82 | 10.09 | O 91% | 0.66 | 0.78 | 0.21 | 0.55 |
| 83 | 10.34 | O 84% | 0.52 | 0.32 | 0.22 | 0.35 |
| 84 | 10.45 | O 96% | 0.16 | 0.65 | 0.66 | 0.49 |
| 85 | 10.68 | O 91% | 0.08 | 0.19 | 0.58 | 0.28 |
| 86 | 10.78 | O 86% | 0.45 | 0.38 | 0.38 | 0.40 |
| 87 | 10.91 | O 84% | 0.25 | 0.14 | 0.13 | 0.17 |
| 88 | 10.97 | O 91% | 0.70 | 0.48 | −0.03 | 0.38 |
| 89 | 11.33 | O 95% | 0.44 | 0.49 | 0.08 | 0.33 |
| 90 | 11.63 | O 90% | 0.69 | 0.38 | 0.27 | 0.45 |
| 91 | 11.75 | O 95% | 0.74 | 0.48 | 0.40 | 0.54 |
| 92 | 11.77 | O 95% | 0.70 | 0.44 | 0.52 | 0.55 |
| 93 | 11.91 | O 92% | 0.62 | 0.39 | 0.34 | 0.45 |
| 94 | 12.29 | O 94% | 0.39 | 0.59 | 0.21 | 0.40 |
| 95 | 12.44 | O 91% | 0.37 | 0.70 | 0.37 | 0.48 |
| 96 | 12.52 | O 98% | 0.57 | 0.55 | 0.32 | 0.48 |
| 97 | 12.65 | O 97% | 0.51 | 0.73 | 0.26 | 0.50 |
| 98 | 12.76 | O 99% | 0.51 | 0.48 | 0.15 | 0.38 |
| 99 | 13.14 | O 97% | 0.59 | 0.52 | 0.34 | 0.48 |
| 100 | 13.24 | O 98% | 0.51 | 0.66 | 0.75 | 0.64 |
| 101 | 13.25 | O 98% | 0.60 | 0.55 | 0.38 | 0.51 |
| 102 | 13.46 | O 98% | 0.37 | 0.65 | 0.76 | 0.59 |
| 103 | 14.03 | O 97% | 0.30 | 0.64 | 0.58 | 0.51 |
| 104 | 14.37 | O 97% | 0.22 | 0.55 | 0.66 | 0.48 |
| 105 | 15.57 | O 96% | 0.41 | 2.15 | 0.39 | 0.98 |
| 106 | 16.03 | O 97% | 0.63 | 0.68 | −0.26 | 0.35 |
| 107 | 16.07 | O 96% | 0.32 | 2.17 | 0.42 | 0.97 |
| 108 | 16.29 | O 98% | 0.32 | 0.80 | 0.58 | 0.56 |
| 109 | 18.07 | O 94% | −0.94 | 0.83 | 0.31 | 0.07 |
| 110 | 19.20 | O 95% | 0.04 | 0.58 | 0.72 | 0.45 |
| 111 | 19.24 | O 95% | −0.94 | 0.53 | 0.03 | −0.13 |
| 112 | 19.45 | O 95% | −0.04 | 0.59 | 0.52 | 0.36 |
| 113 | 19.98 | O 95% | −0.12 | 0.76 | 0.26 | 0.30 |
| 114 | 21.40 | O 95% | 0.00 | 0.34 | 0.27 | 0.20 |
| 115 | 21.60 | O 93% | 0.41 | 0.53 | 0.55 | 0.50 |
| 116 | 21.75 | O 92% | 0.25 | 0.43 | 0.34 | 0.34 |
| 117 | 21.92 | O 94% | −1.06 | 0.08 | 0.03 | −0.32 |
| 118 | 21.99 | O 95% | −0.99 | −0.02 | −0.05 | −0.35 |
| 119 | 22.39 | O 94% | −0.66 | −0.05 | 0.03 | −0.22 |
| 120 | 22.53 | O 93% | 0.29 | 0.73 | 0.37 | 0.46 |
| 121 | 22.84 | O 93% | 0.06 | 0.61 | 0.15 | 0.28 |
| 122 | 22.92 | O 91% | 0.16 | 0.15 | 0.66 | 0.32 |
| 123 | 23.06 | O 91% | 0.19 | 0.16 | 0.67 | 0.34 |
| 124 | 23.31 | O 91% | 0.10 | 0.75 | 0.25 | 0.37 |
| 125 | 23.42 | O 90% | −0.13 | 0.19 | 0.17 | 0.08 |
| 126 | 23.49 | O 90% | −0.13 | 0.20 | 0.19 | 0.09 |
| 127 | 25.79 | O 97% | 0.04 | 0.34 | 0.17 | 0.18 |
| 128 | 25.96 | O 96% | 0.08 | 0.32 | 0.24 | 0.21 |
| 129 | 26.81 | O 99% | 0.10 | 0.35 | 0.32 | 0.26 |
| 130 | 26.90 | O 99% | 0.03 | 0.42 | 0.24 | 0.23 |
| 131 | 27.00 | O 98% | 0.11 | 0.24 | 0.05 | 0.13 |
| 132 | 27.03 | O 98% | 0.11 | 0.29 | 0.07 | 0.16 |

Over the whole mesh, with the branches numbered by frequency at each wave vector:

| Branch | Range (THz) | Mean γ | Its standard deviation | Heat capacity at 300 K (k) | Mostly |
| --- | --- | --- | --- | --- | --- |
| 1 | 0.48i to 1.35 | 3.31 | 1.54 | 0.973 | W 37% |
| 2 | 0.24 to 1.59 | 3.81 | 1.71 | 0.997 | Ba 39% |
| 3 | 0.34 to 1.77 | 3.43 | 1.07 | 0.996 | Ba 42% |
| 4 | 0.82 to 1.95 | 3.43 | 1.06 | 0.995 | Ba 45% |
| 5 | 0.96 to 2.07 | 3.38 | 1.16 | 0.994 | Ba 44% |
| 6 | 1.04 to 2.13 | 2.82 | 0.58 | 0.994 | Ba 46% |
| 7 | 1.41 to 2.14 | 3.18 | 1.45 | 0.993 | Ba 50% |
| 8 | 1.54 to 2.29 | 2.64 | 0.84 | 0.992 | Ba 52% |
| 9 | 1.64 to 2.31 | 2.46 | 0.41 | 0.992 | Ba 55% |
| 10 | 1.79 to 2.37 | 2.46 | 0.48 | 0.991 | Ba 57% |
| 11 | 1.82 to 2.42 | 2.30 | 0.40 | 0.991 | Ba 58% |
| 12 | 1.91 to 2.47 | 2.32 | 0.42 | 0.990 | Ba 59% |
| 13 | 1.95 to 2.49 | 2.19 | 0.43 | 0.989 | Ba 59% |
| 14 | 2.01 to 2.55 | 2.06 | 0.55 | 0.989 | Ba 64% |
| 15 | 2.12 to 2.61 | 2.12 | 0.34 | 0.988 | Ba 63% |
| 16 | 2.15 to 2.65 | 2.14 | 0.37 | 0.988 | Ba 67% |
| 17 | 2.24 to 2.69 | 1.96 | 0.41 | 0.987 | Ba 64% |
| 18 | 2.26 to 2.76 | 1.89 | 0.34 | 0.986 | Ba 66% |
| 19 | 2.27 to 2.84 | 1.84 | 0.40 | 0.986 | Ba 66% |
| 20 | 2.49 to 2.86 | 1.95 | 0.29 | 0.985 | Ba 69% |
| 21 | 2.53 to 2.93 | 1.95 | 0.25 | 0.984 | Ba 67% |
| 22 | 2.62 to 2.96 | 1.92 | 0.22 | 0.984 | Ba 68% |
| 23 | 2.75 to 3.00 | 1.84 | 0.23 | 0.983 | Ba 63% |
| 24 | 2.82 to 3.09 | 2.05 | 0.19 | 0.982 | Ba 61% |
| 25 | 2.86 to 3.10 | 1.99 | 0.20 | 0.981 | Ba 60% |
| 26 | 2.94 to 3.19 | 2.16 | 0.27 | 0.980 | Ba 55% |
| 27 | 2.99 to 3.24 | 2.00 | 0.35 | 0.980 | Ba 57% |
| 28 | 3.06 to 3.29 | 1.97 | 0.30 | 0.979 | Ba 53% |
| 29 | 3.13 to 3.34 | 1.93 | 0.23 | 0.978 | Ba 50% |
| 30 | 3.22 to 3.50 | 1.69 | 0.27 | 0.977 | Ba 45% |
| 31 | 3.30 to 3.55 | 1.76 | 0.28 | 0.976 | Ba 43% |
| 32 | 3.37 to 3.62 | 1.54 | 0.31 | 0.974 | Ba 42% |
| 33 | 3.40 to 3.68 | 1.75 | 0.30 | 0.973 | Ba 45% |
| 34 | 3.48 to 3.74 | 1.61 | 0.25 | 0.973 | Ba 45% |
| 35 | 3.53 to 3.82 | 1.75 | 0.24 | 0.972 | Ba 46% |
| 36 | 3.60 to 3.92 | 1.76 | 0.16 | 0.970 | Ba 46% |
| 37 | 3.64 to 4.08 | 1.72 | 0.15 | 0.968 | Ba 37% |
| 38 | 3.69 to 4.16 | 1.72 | 0.29 | 0.967 | Ba 39% |
| 39 | 3.85 to 4.32 | 1.59 | 0.21 | 0.965 | O 34% |
| 40 | 3.96 to 4.42 | 1.46 | 0.17 | 0.964 | Ba 34% |
| 41 | 4.04 to 4.47 | 1.51 | 0.17 | 0.962 | O 33% |
| 42 | 4.09 to 4.49 | 1.63 | 0.22 | 0.961 | O 34% |
| 43 | 4.25 to 4.55 | 1.68 | 0.18 | 0.959 | O 38% |
| 44 | 4.37 to 4.67 | 1.49 | 0.12 | 0.957 | O 32% |
| 45 | 4.49 to 4.86 | 1.41 | 0.18 | 0.955 | O 33% |
| 46 | 4.59 to 4.94 | 1.33 | 0.22 | 0.953 | O 38% |
| 47 | 4.73 to 5.01 | 1.36 | 0.13 | 0.951 | O 40% |
| 48 | 4.78 to 5.14 | 1.43 | 0.14 | 0.949 | O 36% |
| 49 | 5.08 to 5.26 | 1.14 | 0.13 | 0.945 | O 41% |
| 50 | 5.14 to 5.38 | 1.17 | 0.21 | 0.943 | O 44% |
| 51 | 5.22 to 5.46 | 1.12 | 0.11 | 0.941 | O 40% |
| 52 | 5.39 to 5.64 | 1.38 | 0.15 | 0.938 | O 52% |
| 53 | 5.48 to 5.80 | 1.38 | 0.27 | 0.935 | O 58% |
| 54 | 5.62 to 5.94 | 1.30 | 0.31 | 0.931 | O 60% |
| 55 | 5.80 to 6.14 | 1.16 | 0.20 | 0.927 | O 63% |
| 56 | 5.99 to 6.25 | 1.18 | 0.17 | 0.923 | O 73% |
| 57 | 6.21 to 6.45 | 1.22 | 0.20 | 0.919 | O 75% |
| 58 | 6.33 to 6.64 | 1.22 | 0.17 | 0.915 | O 80% |
| 59 | 6.56 to 6.91 | 1.19 | 0.13 | 0.909 | O 81% |
| 60 | 6.63 to 7.07 | 1.22 | 0.12 | 0.906 | O 84% |
| 61 | 6.85 to 7.20 | 1.14 | 0.09 | 0.901 | O 84% |
| 62 | 7.00 to 7.33 | 1.14 | 0.10 | 0.898 | O 85% |
| 63 | 7.15 to 7.54 | 1.10 | 0.09 | 0.892 | O 86% |
| 64 | 7.26 to 7.68 | 1.16 | 0.11 | 0.889 | O 88% |
| 65 | 7.46 to 7.91 | 1.11 | 0.16 | 0.883 | O 88% |
| 66 | 7.58 to 8.11 | 0.94 | 0.20 | 0.879 | O 86% |
| 67 | 7.80 to 8.35 | 0.81 | 0.13 | 0.873 | O 86% |
| 68 | 8.00 to 8.44 | 0.75 | 0.11 | 0.867 | O 86% |
| 69 | 8.09 to 8.55 | 0.73 | 0.11 | 0.864 | O 87% |
| 70 | 8.23 to 8.61 | 0.71 | 0.13 | 0.861 | O 88% |
| 71 | 8.35 to 8.82 | 0.65 | 0.11 | 0.857 | O 87% |
| 72 | 8.56 to 8.95 | 0.57 | 0.10 | 0.852 | O 88% |
| 73 | 8.85 to 9.13 | 0.58 | 0.12 | 0.845 | O 88% |
| 74 | 8.94 to 9.29 | 0.58 | 0.10 | 0.841 | O 87% |
| 75 | 9.04 to 9.37 | 0.50 | 0.14 | 0.837 | O 87% |
| 76 | 9.18 to 9.55 | 0.54 | 0.14 | 0.833 | O 89% |
| 77 | 9.53 to 9.77 | 0.22 | 0.12 | 0.824 | O 89% |
| 78 | 9.66 to 9.92 | 0.36 | 0.10 | 0.819 | O 93% |
| 79 | 9.82 to 10.01 | 0.38 | 0.06 | 0.815 | O 92% |
| 80 | 9.94 to 10.15 | 0.42 | 0.05 | 0.810 | O 92% |
| 81 | 10.04 to 10.29 | 0.42 | 0.08 | 0.806 | O 92% |
| 82 | 10.15 to 10.48 | 0.46 | 0.07 | 0.802 | O 92% |
| 83 | 10.38 to 10.67 | 0.42 | 0.06 | 0.793 | O 93% |
| 84 | 10.45 to 10.85 | 0.43 | 0.08 | 0.788 | O 92% |
| 85 | 10.64 to 11.11 | 0.42 | 0.10 | 0.781 | O 92% |
| 86 | 10.80 to 11.21 | 0.40 | 0.07 | 0.777 | O 92% |
| 87 | 10.98 to 11.35 | 0.43 | 0.06 | 0.771 | O 92% |
| 88 | 11.16 to 11.50 | 0.38 | 0.07 | 0.765 | O 93% |
| 89 | 11.32 to 11.80 | 0.50 | 0.05 | 0.756 | O 93% |
| 90 | 11.59 to 11.87 | 0.49 | 0.05 | 0.752 | O 94% |
| 91 | 11.74 to 11.95 | 0.51 | 0.03 | 0.747 | O 94% |
| 92 | 11.78 to 12.11 | 0.50 | 0.05 | 0.743 | O 94% |
| 93 | 11.91 to 12.20 | 0.49 | 0.06 | 0.739 | O 94% |
| 94 | 12.10 to 12.44 | 0.48 | 0.05 | 0.732 | O 95% |
| 95 | 12.26 to 12.53 | 0.47 | 0.03 | 0.728 | O 95% |
| 96 | 12.49 to 12.65 | 0.48 | 0.03 | 0.722 | O 96% |
| 97 | 12.55 to 12.70 | 0.47 | 0.04 | 0.720 | O 97% |
| 98 | 12.63 to 12.80 | 0.49 | 0.04 | 0.717 | O 97% |
| 99 | 12.69 to 13.19 | 0.45 | 0.04 | 0.710 | O 97% |
| 100 | 12.89 to 13.24 | 0.49 | 0.04 | 0.705 | O 97% |
| 101 | 12.97 to 13.48 | 0.54 | 0.03 | 0.696 | O 96% |
| 102 | 13.24 to 13.65 | 0.50 | 0.04 | 0.690 | O 97% |
| 103 | 13.68 to 14.08 | 0.50 | 0.02 | 0.675 | O 96% |
| 104 | 14.14 to 14.41 | 0.46 | 0.02 | 0.660 | O 96% |
| 105 | 15.57 to 15.96 | 0.93 | 0.03 | 0.604 | O 96% |
| 106 | 16.04 to 16.37 | 0.77 | 0.15 | 0.588 | O 97% |
| 107 | 16.09 to 16.42 | 0.58 | 0.08 | 0.583 | O 97% |
| 108 | 16.32 to 16.92 | 0.61 | 0.07 | 0.568 | O 96% |
| 109 | 18.03 to 19.14 | 0.16 | 0.06 | 0.502 | O 95% |
| 110 | 18.88 to 19.36 | 0.34 | 0.07 | 0.482 | O 96% |
| 111 | 19.25 to 19.58 | 0.34 | 0.10 | 0.472 | O 95% |
| 112 | 19.44 to 19.86 | 0.28 | 0.11 | 0.466 | O 95% |
| 113 | 19.94 to 21.25 | 0.27 | 0.08 | 0.441 | O 94% |
| 114 | 20.03 to 21.63 | 0.16 | 0.13 | 0.427 | O 94% |
| 115 | 21.26 to 21.78 | 0.20 | 0.11 | 0.404 | O 93% |
| 116 | 21.50 to 21.95 | 0.09 | 0.22 | 0.397 | O 93% |
| 117 | 21.74 to 22.15 | 0.10 | 0.23 | 0.392 | O 93% |
| 118 | 21.86 to 22.32 | −0.03 | 0.23 | 0.386 | O 93% |
| 119 | 22.16 to 22.77 | 0.09 | 0.22 | 0.376 | O 93% |
| 120 | 22.34 to 22.90 | 0.14 | 0.13 | 0.370 | O 92% |
| 121 | 22.80 to 23.25 | 0.33 | 0.09 | 0.360 | O 92% |
| 122 | 22.88 to 23.47 | 0.28 | 0.03 | 0.354 | O 91% |
| 123 | 23.04 to 23.60 | 0.19 | 0.07 | 0.346 | O 91% |
| 124 | 23.28 to 23.78 | 0.24 | 0.08 | 0.342 | O 91% |
| 125 | 23.40 to 24.19 | 0.11 | 0.06 | 0.333 | O 91% |
| 126 | 23.50 to 24.87 | 0.12 | 0.08 | 0.323 | O 91% |
| 127 | 25.78 to 26.33 | 0.17 | 0.03 | 0.277 | O 97% |
| 128 | 25.94 to 26.38 | 0.16 | 0.04 | 0.275 | O 97% |
| 129 | 26.37 to 26.86 | 0.18 | 0.03 | 0.264 | O 98% |
| 130 | 26.38 to 26.92 | 0.18 | 0.02 | 0.262 | O 98% |
| 131 | 26.89 to 27.23 | 0.21 | 0.03 | 0.254 | O 99% |
| 132 | 26.97 to 27.30 | 0.20 | 0.02 | 0.252 | O 99% |

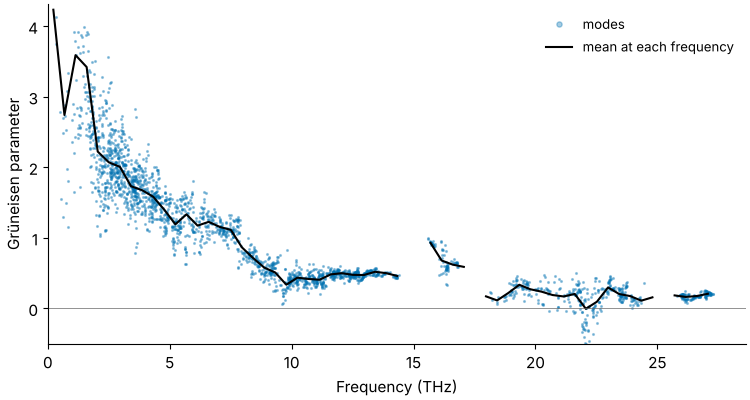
The volume Grüneisen parameters of 2,500 modes of S2 picked at random from the mesh, of which 25 lie outside the plot. A positive one softens as the crystal swells. Modes with a negative one hold 0.7% of the heat capacity at 300 K.

#### Expansion to first order

Warming at a fixed cell builds up a thermal pressure, positive in compression, whose slope with temperature is Σ c·γᵢ/V over the modes, where c is a mode's heat capacity. Letting the cell yield turns that into α = S·Σ c·γ/V. At 300 K, Cv = 2.3658 k per atom and V = 15.203 Å³ per atom, so Cv/V = 2.1484 MPa/K.

| Direction | γ, weighted by heat capacity | Thermal pressure's slope (MPa/K) | α (10⁻⁶/K) |
| --- | --- | --- | --- |
| xx | 1.364 | 2.931 | 39.74 |
| yy | 1.383 | 2.971 | 1.45 |
| zz | 1.161 | 2.494 | 12.42 |
| yz | 0.000 | 0.000 | 0.00 |
| xz | −0.137 | −0.295 | −8.10 |
| xy | 0.000 | 0.000 | 0.00 |

The first three add up to a volume coefficient of 53.6×10⁻⁶/K, and the shears are engineering strains. The tensor's principal values are 1.5, 11.8, 40.3×10⁻⁶/K. Zero-point motion alone swells the static cell by 0.62% in volume. The heat capacity at constant pressure adds T·V·α·C·α, which is 0.0509 k per atom at 300 K.

| T (K) | γ = αBV/Cv | α along a (10⁻⁶/K) | along b | along c | α volume | Volume over the static one (%) | Cp (J/(K mol of atoms)) |
| --- | --- | --- | --- | --- | --- | --- | --- |
| 30 | 2.734 | 11.85 | −1.52 | 4.91 | 13.64 | 0.637 | 2.377 |
| 40 | 2.477 | 16.70 | −1.61 | 7.08 | 19.97 | 0.654 | 3.845 |
| 50 | 2.307 | 20.60 | −1.52 | 8.76 | 25.18 | 0.676 | 5.211 |
| 75 | 2.028 | 27.44 | −1.12 | 11.51 | 34.38 | 0.752 | 8.109 |
| 100 | 1.840 | 31.74 | −0.78 | 13.15 | 40.19 | 0.845 | 10.472 |
| 125 | 1.703 | 34.56 | −0.47 | 14.23 | 44.11 | 0.951 | 12.442 |
| 150 | 1.600 | 36.43 | −0.17 | 14.99 | 46.86 | 1.065 | 14.100 |
| 200 | 1.456 | 38.48 | 0.44 | 16.01 | 50.35 | 1.309 | 16.709 |
| 250 | 1.361 | 39.36 | 0.99 | 16.65 | 52.36 | 1.566 | 18.640 |
| 300 | 1.297 | 39.74 | 1.45 | 17.07 | 53.61 | 1.831 | 20.094 |
| 350 | 1.252 | 39.89 | 1.82 | 17.37 | 54.44 | 2.101 | 21.203 |
| 400 | 1.219 | 39.94 | 2.10 | 17.59 | 55.01 | 2.375 | 22.061 |
| 450 | 1.195 | 39.95 | 2.33 | 17.75 | 55.41 | 2.651 | 22.739 |
| 500 | 1.177 | 39.94 | 2.50 | 17.88 | 55.72 | 2.929 | 23.283 |
| 600 | 1.152 | 39.91 | 2.75 | 18.05 | 56.12 | 3.488 | 24.102 |
| 700 | 1.136 | 39.87 | 2.92 | 18.16 | 56.38 | 4.051 | 24.693 |
| 800 | 1.126 | 39.84 | 3.03 | 18.23 | 56.54 | 4.616 | 25.147 |

Under 30 K the mesh is too coarse for the few modes that count. By 900 K the strain from warming has passed 1.7% in the mean or 3% in one direction, and a theory of first order gives no value.

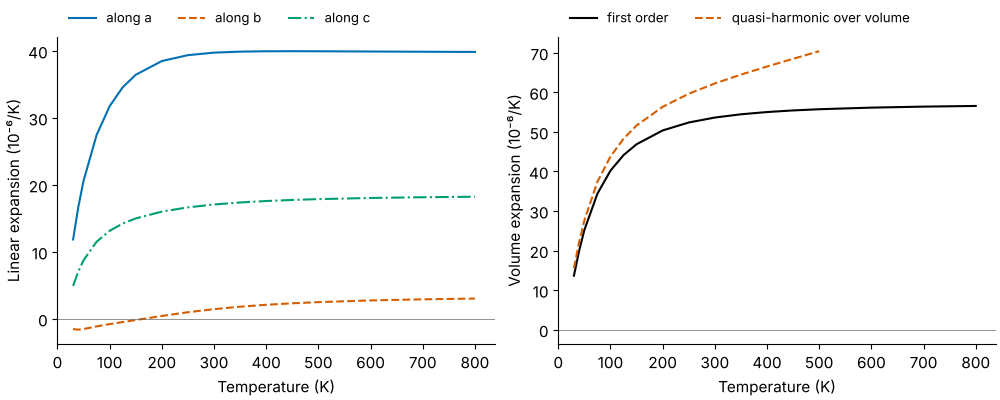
The coefficients of thermal expansion of S2, along the conventional cell's axes to first order (left) and of its volume (right). The first-order curves end before the strain from warming passes 1.7% in the mean or 3% in one direction. The quasi-harmonic curve ends where its least free energy leaves the volumes in the fit, or at 1,000 K.

#### The quasi-harmonic approximation over volume

At each of these volumes the cell's shape and the atoms were relaxed in the static potential, and the phonons were calculated again. Energies are in meV per atom, the static one being measured from the static minimum.

| Change (%) | Volume (Å³/atom) | Static energy | Static pressure (GPa) | Lowest mode (THz) | Mean (THz) | Phonons' free energy at 0 K | 300 K | 600 K | 900 K | In the fit |
| --- | --- | --- | --- | --- | --- | --- | --- | --- | --- | --- |
| −3.5 | 14.671 | 3.29 | 2.081 | 0.47i | 9.974 | 61.87 | 25.02 | −74.71 | −211.50 | yes |
| −2.0 | 14.899 | 1.03 | 1.114 | 0.47i | 9.891 | 61.36 | 23.63 | −77.35 | −215.40 | yes |
| −1.0 | 15.051 | 0.25 | 0.534 | 0.47i | 9.839 | 61.03 | 22.69 | −79.12 | −218.04 | yes |
| 0.0 | 15.203 | 0.00 | 0.000 | 0.48i | 9.788 | 60.72 | 21.77 | −80.87 | −220.65 | yes |
| 1.0 | 15.355 | 0.24 | −0.505 | 0.48i | 9.735 | 60.39 | 20.79 | −82.75 | −223.44 | yes |
| 2.0 | 15.507 | 0.95 | −0.988 | 0.48i | 9.688 | 60.10 | 19.92 | −84.40 | −225.87 | yes |
| 3.5 | 15.735 | 2.84 | −1.661 | 0.48i | 9.613 | 59.64 | 18.46 | −87.18 | −230.01 | yes |
| 5.0 | 15.964 | 5.41 | −2.015 | 0.48i | 9.580 | 59.43 | 17.98 | −88.11 | −231.39 | no |
| 7.0 | 16.268 | 9.93 | −2.753 | 0.49i | 9.506 | 58.97 | 16.79 | −90.33 | −234.68 | no |
| 9.5 | 16.648 | 17.42 | −3.538 | 0.49i | 9.414 | 58.40 | 15.23 | −93.27 | −239.04 | no |

Modes that are imaginary or under 0.1 THz are left out of the sums, and take their entropy with them. So the fit uses the longest run of volumes round the static one in which a real lowest mode keeps a third of its frequency, the share that is left out changes by under 0.05%, the cell relaxed, and the results lie on smooth curves.

The static energy is fitted by a third-order Birch–Murnaghan curve, which gives the calculated pressures within 0.03 GPa, and the phonons' free energy by a parabola, which misses it at 300 K by at most 0.041 meV per atom. Their sum F is least at the equilibrium volume. There B = V·∂²F/∂V², α = (∂s/∂V)/B with s the entropy, and Cp = Cv + T·V·B·α².

| T (K) | Volume (Å³/atom) | B (GPa) | α volume (10⁻⁶/K) | The same to first order | Cp (J/(K mol of atoms)) |
| --- | --- | --- | --- | --- | --- |
| 0 | 15.3007 | 51.5 | 0.0 | 0.0 | 0.000 |
| 50 | 15.3100 | 51.1 | 27.6 | 25.2 | 5.294 |
| 75 | 15.3225 | 50.7 | 37.4 | 34.4 | 8.196 |
| 100 | 15.3382 | 50.3 | 43.8 | 40.2 | 10.562 |
| 125 | 15.3558 | 49.9 | 48.2 | 44.1 | 12.536 |
| 150 | 15.3752 | 49.5 | 51.6 | 46.9 | 14.196 |
| 200 | 15.4167 | 48.6 | 56.3 | 50.4 | 16.815 |
| 250 | 15.4617 | 47.7 | 59.6 | 52.4 | 18.761 |
| 300 | 15.5088 | 46.8 | 62.2 | 53.6 | 20.236 |
| 350 | 15.5580 | 45.9 | 64.5 | 54.4 | 21.371 |
| 400 | 15.6091 | 45.0 | 66.5 | 55.0 | 22.263 |
| 450 | 15.6618 | 44.0 | 68.5 | 55.4 | 22.980 |
| 500 | 15.7163 | 43.1 | 70.4 | 55.7 | 23.572 |

By 600 K the least free energy has left the volumes in the fit, and no value is given.

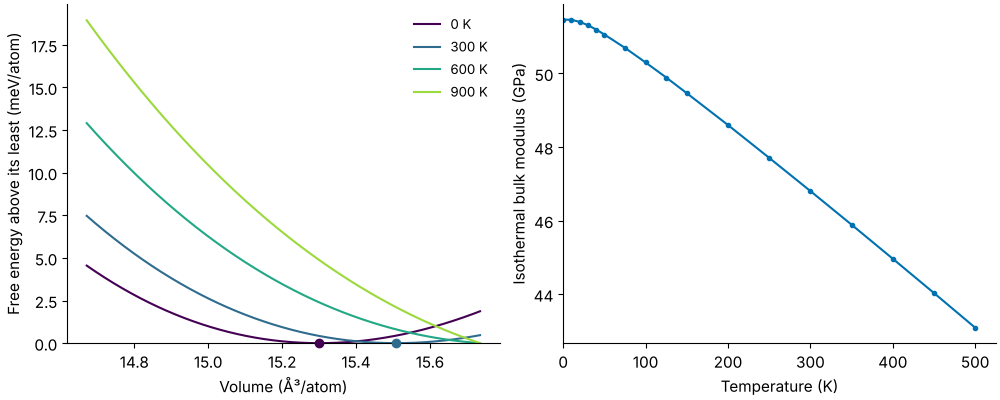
The fitted quasi-harmonic free energy of S2 against volume, each curve measured from its own lowest value, with a dot on each minimum that lies inside the range (left). The bulk modulus is the curvature at the minimum (right).

#### Error bars

The first-order calculation was repeated with a supercell of 1012 atoms, a mesh of 6×6×4 and strains of ±1.0%. Its lowest mode is 0.41i THz. At 300 K the two runs give the following.

| Run | α along a (10⁻⁶/K) | along b | along c | α volume | γ = αBV/Cv | Static B (GPa) | Cp (J/(K mol of atoms)) | Entropy (J/(K mol of atoms)) |
| --- | --- | --- | --- | --- | --- | --- | --- | --- |
| Main | 39.74 | 1.45 | 17.07 | 53.61 | 1.30 | 51.97 | 20.09 | 24.85 |
| Repeated | 43.50 | −0.01 | 18.32 | 56.66 | 1.38 | 52.26 | 20.15 | 24.86 |

The fit over volume was repeated without an outer volume.

| Fit | B (GPa) | α volume (10⁻⁶/K) |
| --- | --- | --- |
| All volumes | 46.80 | 62.23 |
| Without the smallest | 47.19 | 61.67 |

| Value | Source | Arithmetic | Change |
| --- | --- | --- | --- |
| Volume expansion, first order (10⁻⁶/K) | supercell, mesh and strain | 56.66 − 53.61 | 3.05 |
| Volume expansion, first order (10⁻⁶/K) | the two theories | 62.23 − 53.61 | 8.62 |
| Volume expansion, quasi-harmonic over volume (10⁻⁶/K) | the two theories | 53.61 − 62.23 | −8.62 |
| Volume expansion, quasi-harmonic over volume (10⁻⁶/K) | the fit's range | 61.67 − 62.23 | −0.56 |
| Grüneisen parameter, αBV/Cv | supercell, mesh and strain | 1.38 − 1.30 | 0.08 |
| Grüneisen parameter, αBV/Cv | the two theories | 8.62 × 0.0242, which is BV/Cv in 10⁶ K | 0.21 |
| Cp (J/(K mol of atoms)) | supercell, mesh and strain | 20.15 − 20.09 | 0.06 |
| Cp (J/(K mol of atoms)) | the expansion's bar | 2 × 9.14/53.61 × 0.42, which is Cp − Cv | 0.14 |
| Vibrational entropy (J/(K mol of atoms)) | supercell, mesh and strain | 24.86 − 24.85 | 0.01 |
| Static bulk modulus (GPa) | supercell, mesh and strain | 52.26 − 51.97 | 0.29 |
| Bulk modulus, quasi-harmonic over volume (GPa) | the fit's range | 47.19 − 46.80 | 0.39 |

A value's bar is the root of the sum of the squares of its changes, and at least one in the last place that is printed.

### The polymorph's values

| At 300 K | Value | Error bar | The bar covers |
| --- | --- | --- | --- |
| Volume expansion, first order (10⁻⁶/K) | 53.6 | ±9.1 | supercell, mesh and strain; the two theories |
| Volume expansion, quasi-harmonic over volume (10⁻⁶/K) | 62.2 | ±8.6 | the two theories; the fit's range |
| Grüneisen parameter, αBV/Cv | 1.30 | ±0.22 | supercell, mesh and strain; the two theories |
| Cp (J/(K mol of atoms)) | 20.09 | ±0.15 | supercell, mesh and strain; the expansion's bar |
| Vibrational entropy (J/(K mol of atoms)) | 24.85 | ±0.01 | supercell, mesh and strain |
| Static bulk modulus (GPa) | 52.0 | ±0.3 | supercell, mesh and strain |
| Bulk modulus, quasi-harmonic over volume (GPa) | 46.8 | ±0.4 | the fit's range |
| Cp (J/(g K)) | 0.306 | ±0.002 | supercell, mesh and strain; the expansion's bar |
| Debye temperature of the hot limit, from the mean square frequency (K) | 759 | not calculated | nothing |

The linear expansion of S2 at 300 K, to first order and in 10⁻⁶/K, is:

| Run | Along a | Along b | Along c | Least principal value | Middle | Greatest |
| --- | --- | --- | --- | --- | --- | --- |
| Main | 39.7 | 1.5 | 17.1 | 1.5 | 11.8 | 40.3 |
| Repeated with other settings | 43.5 | 0.0 | 18.3 | 0.0 | 12.5 | 44.1 |

As a test, six supercells were drawn from the harmonic phonons' own distribution of displacements, with zero-point motion. This is the rms force that the harmonic constants miss in them, as a share of the whole, at the first of 100, 300 and 600 K where it passes 40%. The test's supercell is smaller than the phonons', and has harmonic constants of its own. A large share need not shift an element's mean frequency much.

| T (K) | All atoms of S2 | O | Sn | Ba | W |
| --- | --- | --- | --- | --- | --- |
| 600 | 34% | 36% | 31% | 42% | 28% |

No bar covers anharmonicity beyond the quasi-harmonic level or the functional's error. With the force constants interpolated between the supercell's own wave vectors, S2 has imaginary modes down to 0.58i THz, which are left out of any sum that meets them. At q = (−1/6, 0, 1/6) in the conventional cell's reciprocal axes, interpolation gives 0.58i THz, and a supercell that holds that wave vector gives 0.45 THz. So that mode is an artefact of the interpolation. False softness tends to overstate the atoms' thermal motion, and makes other values that hang on the lowest modes less sure. For Ba in S2 42% of the rms force isn't harmonic at 600 K, so that element's motion is rough from there. No separate long-range electric term is added to the phonons, so the splitting of longitudinal from transverse optical modes is missing at Γ and rough near it. Values above room temperature assume that the phase survives.

## Thermal conductivity of the lattice of polymorph S2

The phonons here are calculated in the learned interatomic potential that was used for the structure search.

Phonons carry heat in two ways. Each mode travels as a particle until it is scattered, which gives κ = Σ c·v·v·τ/V from its heat capacity c, group velocity v and lifetime τ. Where branches lie closer together than their widths, heat also passes between them like a wave. That second part, the coherence, comes from the terms of the Green–Kubo formula that join two different branches at one wave vector, each weighted by a Lorentzian of their difference in frequency with the sum of their widths. It is negligible in simple crystals, but its share grows with temperature, and it can dominate in large or soft cells. Both need the modes' widths, and so the cubic part of the energy.

### Polymorph S2

The structure (44 atoms in the primitive cell) is at rest in the potential, and its harmonic constants come from a supercell of 3124 atoms.

#### How anharmonic it is

Six supercells were drawn at each temperature from the harmonic phonons' own distribution of displacements, with zero-point motion and without modes under 0.3 THz. The measure is the rms of the force that the harmonic constants miss, over the rms of the whole force. The test's supercell is smaller than the phonons', and has harmonic constants of its own. Perturbation theory is taken here to be rough where that passes 0.4.

| T (K) | All atoms | O | Sn | Ba | W |
| --- | --- | --- | --- | --- | --- |
| 100 | 0.167 | 0.159 | 0.254 | 0.185 | 0.173 |
| 300 | 0.227 | 0.221 | 0.322 | 0.289 | 0.217 |
| 600 | 0.336 | 0.355 | 0.311 | 0.416 | 0.285 |

#### Third-order force constants

Each atom of the primitive cell was moved by ±0.03 Å along each axis, together with each atom within 5.30 Å of it, in a supercell of 176 atoms. That took 67,968 supercells. From the force F on a third atom, Φ = −[F(+,+) − F(+,−) − F(−,+) + F(−,−)]/(4h²), where h is the step. The constants were kept for the 39,188 ordered sets of three atoms, the first in the primitive cell, that all lie within that range of one another. They should not depend on the order of the three, and averaging over the orders changed them by 0.40%. They should also sum to zero over any one atom, since moving the whole crystal costs nothing. The cut-off breaks that rule slightly, and restoring it changed them by 1.27%.

#### Widths

A mode decays into two others, or merges with one, at a rate given by the golden rule, and its width is that rate over 2π. The sum runs over a mesh of 90 wave vectors, of which 32 are distinct, with tetrahedra for the conservation of energy. Natural isotopes add a width that doesn't depend on temperature. Widths here are full widths in THz, and a lifetime is τ = 1/(2π × width). These are the optical modes at Γ. The rule fails for a mode that is wider than its frequency, and overstates the isotopes' width in a flat branch. No separate long-range electric term is added to the phonons, so the splitting of longitudinal from transverse optical modes is missing at Γ and rough near it.

| Mode | THz | Width at 100 K | 300 K | 600 K | From isotopes | Lifetime at 300 K (ps) |
| --- | --- | --- | --- | --- | --- | --- |
| 4 | 0.82 | 0.0221 | 0.0723 | 0.1462 | 0.0000 | 2.20 |
| 5 | 1.01 | 0.0686 | 0.2382 | 0.4853 | 0.0000 | 0.668 |
| 6 | 1.14 | 0.0045 | 0.0162 | 0.0332 | 0.0000 | 9.83 |
| 7 | 1.47 | 0.0267 | 0.0940 | 0.1924 | 0.0000 | 1.69 |
| 8 | 1.51 | 0.0272 | 0.0978 | 0.2009 | 0.0001 | 1.63 |
| 9 | 1.74 | 0.0152 | 0.0537 | 0.1099 | 0.0001 | 2.96 |
| 10 | 1.79 | 0.0193 | 0.0693 | 0.1420 | 0.0001 | 2.29 |
| 11 | 1.84 | 0.0141 | 0.0523 | 0.1077 | 0.0001 | 3.04 |
| 12 | 1.96 | 0.0324 | 0.1155 | 0.2365 | 0.0001 | 1.38 |
| 13 | 1.96 | 0.0248 | 0.0853 | 0.1743 | 0.0002 | 1.86 |
| 14 | 2.06 | 0.0231 | 0.0841 | 0.1738 | 0.0003 | 1.89 |
| 15 | 2.15 | 0.0218 | 0.0791 | 0.1622 | 0.0001 | 2.01 |
| 16 | 2.16 | 0.0329 | 0.1116 | 0.2278 | 0.0002 | 1.42 |
| 17 | 2.26 | 0.0280 | 0.0951 | 0.1937 | 0.0002 | 1.67 |
| 18 | 2.30 | 0.0233 | 0.0832 | 0.1713 | 0.0003 | 1.91 |
| 19 | 2.33 | 0.0230 | 0.0853 | 0.1757 | 0.0002 | 1.86 |
| 20 | 2.48 | 0.0219 | 0.0777 | 0.1596 | 0.0002 | 2.04 |
| 21 | 2.53 | 0.0248 | 0.0910 | 0.1875 | 0.0002 | 1.75 |
| 22 | 2.70 | 0.0295 | 0.1031 | 0.2112 | 0.0005 | 1.54 |
| 23 | 2.81 | 0.0216 | 0.0772 | 0.1585 | 0.0004 | 2.05 |
| 24 | 2.84 | 0.0454 | 0.1614 | 0.3314 | 0.0002 | 0.985 |
| 25 | 2.94 | 0.0215 | 0.0780 | 0.1603 | 0.0004 | 2.03 |
| 26 | 2.98 | 0.0390 | 0.1349 | 0.2754 | 0.0004 | 1.18 |
| 27 | 3.01 | 0.0552 | 0.1907 | 0.3900 | 0.0003 | 0.833 |
| 28 | 3.08 | 0.0271 | 0.0965 | 0.1973 | 0.0003 | 1.64 |
| 29 | 3.11 | 0.0761 | 0.2530 | 0.5142 | 0.0001 | 0.629 |
| 30 | 3.27 | 0.0341 | 0.1134 | 0.2312 | 0.0004 | 1.40 |
| 31 | 3.28 | 0.0541 | 0.1883 | 0.3854 | 0.0003 | 0.844 |
| 32 | 3.58 | 0.0414 | 0.1391 | 0.2842 | 0.0007 | 1.14 |
| 33 | 3.59 | 0.0299 | 0.1038 | 0.2133 | 0.0019 | 1.51 |
| 34 | 3.63 | 0.0302 | 0.1083 | 0.2234 | 0.0009 | 1.46 |
| 35 | 3.75 | 0.0429 | 0.1405 | 0.2853 | 0.0004 | 1.13 |
| 36 | 3.79 | 0.0545 | 0.1791 | 0.3645 | 0.0007 | 0.885 |
| 37 | 4.00 | 0.0529 | 0.1798 | 0.3692 | 0.0007 | 0.882 |
| 38 | 4.14 | 0.0693 | 0.2369 | 0.4840 | 0.0003 | 0.671 |
| 39 | 4.31 | 0.0523 | 0.1694 | 0.3441 | 0.0008 | 0.935 |
| 40 | 4.32 | 0.0671 | 0.2233 | 0.4546 | 0.0004 | 0.712 |
| 41 | 4.45 | 0.0759 | 0.2494 | 0.5072 | 0.0004 | 0.637 |
| 42 | 4.47 | 0.0315 | 0.1048 | 0.2141 | 0.0009 | 1.51 |
| 43 | 4.54 | 0.0664 | 0.2236 | 0.4571 | 0.0002 | 0.711 |
| 44 | 4.65 | 0.0638 | 0.2121 | 0.4337 | 0.0009 | 0.747 |
| 45 | 4.80 | 0.0640 | 0.2094 | 0.4265 | 0.0029 | 0.750 |
| 46 | 4.94 | 0.0812 | 0.2705 | 0.5573 | 0.0003 | 0.588 |
| 47 | 4.96 | 0.0674 | 0.2098 | 0.4244 | 0.0006 | 0.756 |
| 48 | 5.12 | 0.0643 | 0.2103 | 0.4300 | 0.0008 | 0.754 |
| 49 | 5.23 | 0.0715 | 0.2313 | 0.4729 | 0.0046 | 0.675 |
| 50 | 5.35 | 0.1017 | 0.3279 | 0.6690 | 0.0042 | 0.479 |
| 51 | 5.35 | 0.0770 | 0.2421 | 0.4937 | 0.0026 | 0.651 |
| 52 | 5.38 | 0.0859 | 0.2771 | 0.5636 | 0.0011 | 0.572 |
| 53 | 5.49 | 0.0871 | 0.2882 | 0.5919 | 0.0006 | 0.551 |
| 54 | 5.94 | 0.0807 | 0.2498 | 0.5051 | 0.0002 | 0.637 |
| 55 | 5.99 | 0.1172 | 0.3909 | 0.8200 | 0.0028 | 0.404 |
| 56 | 6.20 | 0.0982 | 0.3173 | 0.6493 | 0.0003 | 0.501 |
| 57 | 6.25 | 0.1158 | 0.3745 | 0.7626 | 0.0001 | 0.425 |
| 58 | 6.38 | 0.1020 | 0.3246 | 0.6611 | 0.0004 | 0.490 |
| 59 | 6.69 | 0.1060 | 0.3442 | 0.7026 | 0.0002 | 0.462 |
| 60 | 6.73 | 0.0835 | 0.2599 | 0.5280 | 0.0004 | 0.611 |
| 61 | 6.83 | 0.1052 | 0.3273 | 0.6680 | 0.0002 | 0.486 |
| 62 | 6.99 | 0.1000 | 0.3418 | 0.7104 | 0.0003 | 0.465 |
| 63 | 7.21 | 0.0917 | 0.2780 | 0.5642 | 0.0004 | 0.572 |
| 64 | 7.34 | 0.1035 | 0.3291 | 0.6806 | 0.0006 | 0.483 |
| 65 | 7.75 | 0.1131 | 0.3516 | 0.7212 | 0.0005 | 0.452 |
| 66 | 7.84 | 0.1032 | 0.3267 | 0.6715 | 0.0002 | 0.487 |
| 67 | 7.87 | 0.0855 | 0.2547 | 0.5161 | 0.0003 | 0.624 |
| 68 | 8.26 | 0.1285 | 0.3776 | 0.7649 | 0.0006 | 0.421 |
| 69 | 8.38 | 0.1065 | 0.3059 | 0.6166 | 0.0011 | 0.518 |
| 70 | 8.38 | 0.1106 | 0.3228 | 0.6516 | 0.0008 | 0.492 |
| 71 | 8.47 | 0.1093 | 0.3246 | 0.6586 | 0.0007 | 0.489 |
| 72 | 8.70 | 0.0889 | 0.2717 | 0.5550 | 0.0014 | 0.583 |
| 73 | 8.90 | 0.0939 | 0.2808 | 0.5710 | 0.0006 | 0.566 |
| 74 | 9.16 | 0.0947 | 0.2836 | 0.5783 | 0.0010 | 0.559 |
| 75 | 9.24 | 0.0952 | 0.2821 | 0.5773 | 0.0007 | 0.563 |
| 76 | 9.38 | 0.0945 | 0.2878 | 0.5914 | 0.0002 | 0.553 |
| 77 | 9.58 | 0.1176 | 0.3552 | 0.7322 | 0.0010 | 0.447 |
| 78 | 9.71 | 0.1034 | 0.2854 | 0.5754 | 0.0002 | 0.557 |
| 79 | 9.95 | 0.1173 | 0.3295 | 0.6686 | 0.0008 | 0.482 |
| 80 | 10.03 | 0.1149 | 0.3257 | 0.6652 | 0.0009 | 0.487 |
| 81 | 10.05 | 0.1128 | 0.3410 | 0.7009 | 0.0007 | 0.466 |
| 82 | 10.09 | 0.1201 | 0.3387 | 0.6888 | 0.0007 | 0.469 |
| 83 | 10.34 | 0.0801 | 0.2302 | 0.4732 | 0.0006 | 0.690 |
| 84 | 10.45 | 0.1228 | 0.3454 | 0.7042 | 0.0003 | 0.460 |
| 85 | 10.68 | 0.0853 | 0.2313 | 0.4670 | 0.0011 | 0.685 |
| 86 | 10.78 | 0.1043 | 0.2774 | 0.5583 | 0.0006 | 0.572 |
| 87 | 10.91 | 0.0651 | 0.1847 | 0.3766 | 0.0010 | 0.857 |
| 88 | 10.97 | 0.0639 | 0.1782 | 0.3631 | 0.0017 | 0.885 |
| 89 | 11.33 | 0.0631 | 0.1723 | 0.3501 | 0.0016 | 0.915 |
| 90 | 11.63 | 0.1272 | 0.3356 | 0.6735 | 0.0011 | 0.473 |
| 91 | 11.75 | 0.0890 | 0.2208 | 0.4397 | 0.0014 | 0.716 |
| 92 | 11.77 | 0.0624 | 0.1577 | 0.3148 | 0.0012 | 1.00 |
| 93 | 11.91 | 0.0992 | 0.2467 | 0.4930 | 0.0023 | 0.639 |
| 94 | 12.29 | 0.0783 | 0.1943 | 0.3908 | 0.0017 | 0.812 |
| 95 | 12.44 | 0.0765 | 0.2025 | 0.4149 | 0.0016 | 0.780 |
| 96 | 12.52 | 0.1075 | 0.2651 | 0.5269 | 0.0019 | 0.596 |
| 97 | 12.65 | 0.0906 | 0.2273 | 0.4558 | 0.0013 | 0.696 |
| 98 | 12.76 | 0.0961 | 0.2397 | 0.4776 | 0.0015 | 0.660 |
| 99 | 13.14 | 0.1157 | 0.2696 | 0.5314 | 0.0007 | 0.589 |
| 100 | 13.24 | 0.1178 | 0.2832 | 0.5628 | 0.0017 | 0.559 |
| 101 | 13.25 | 0.1250 | 0.2846 | 0.5593 | 0.0005 | 0.558 |
| 102 | 13.46 | 0.1323 | 0.3406 | 0.6855 | 0.0057 | 0.460 |
| 103 | 14.03 | 0.1096 | 0.2660 | 0.5299 | 0.0007 | 0.597 |
| 104 | 14.37 | 0.1249 | 0.3067 | 0.6107 | 0.0017 | 0.516 |
| 105 | 15.57 | 0.1744 | 0.4462 | 0.9022 | 0.0000 | 0.357 |
| 106 | 16.03 | 0.2569 | 0.6377 | 1.2726 | 0.0000 | 0.250 |
| 107 | 16.07 | 0.2571 | 0.5793 | 1.1407 | 0.0007 | 0.274 |
| 108 | 16.29 | 0.2472 | 0.6946 | 1.4252 | 0.0040 | 0.228 |
| 109 | 18.07 | 0.2987 | 0.6563 | 1.2734 | 0.0014 | 0.242 |
| 110 | 19.20 | 0.1634 | 0.3388 | 0.6587 | 0.0175 | 0.447 |
| 111 | 19.24 | 0.2757 | 0.6028 | 1.1575 | 0.0034 | 0.263 |
| 112 | 19.45 | 0.1685 | 0.3768 | 0.7427 | 0.0069 | 0.415 |
| 113 | 19.98 | 0.2039 | 0.4295 | 0.8350 | 0.0011 | 0.370 |
| 114 | 21.40 | 0.3055 | 0.5742 | 1.0630 | 0.0046 | 0.275 |
| 115 | 21.60 | 0.2227 | 0.4327 | 0.8100 | 0.0049 | 0.364 |
| 116 | 21.75 | 0.1590 | 0.3258 | 0.6162 | 0.0049 | 0.481 |
| 117 | 21.92 | 0.1126 | 0.2898 | 0.5776 | 0.0062 | 0.538 |
| 118 | 21.99 | 0.3953 | 0.7517 | 1.3942 | 0.0132 | 0.208 |
| 119 | 22.39 | 0.2061 | 0.3829 | 0.7057 | 0.0095 | 0.406 |
| 120 | 22.53 | 0.1555 | 0.3342 | 0.6373 | 0.0087 | 0.464 |
| 121 | 22.84 | 0.1027 | 0.1942 | 0.3594 | 0.0039 | 0.803 |
| 122 | 22.92 | 0.1549 | 0.2687 | 0.4872 | 0.0075 | 0.576 |
| 123 | 23.06 | 0.1475 | 0.2599 | 0.4731 | 0.0086 | 0.593 |
| 124 | 23.31 | 0.2653 | 0.5016 | 0.9236 | 0.0013 | 0.317 |
| 125 | 23.42 | 0.1274 | 0.2678 | 0.5069 | 0.0059 | 0.581 |
| 126 | 23.49 | 0.1386 | 0.2800 | 0.5254 | 0.0096 | 0.550 |
| 127 | 25.79 | 0.1554 | 0.2778 | 0.4997 | 0.0000 | 0.573 |
| 128 | 25.96 | 0.1671 | 0.2930 | 0.5240 | 0.0063 | 0.532 |
| 129 | 26.81 | 0.2679 | 0.4154 | 0.7149 | 0.0075 | 0.376 |
| 130 | 26.90 | 0.1516 | 0.2370 | 0.4088 | 0.0040 | 0.661 |
| 131 | 27.00 | 0.1349 | 0.2133 | 0.3692 | 0.0198 | 0.683 |
| 132 | 27.03 | 0.1314 | 0.2097 | 0.3637 | 0.0146 | 0.710 |

Over the whole mesh at 300 K, with the branches numbered by frequency and the means weighted by heat capacity:

| Branch | Mean THz | Heat capacity (kJ/(m³ K)) | Mean speed (km/s) | Mean width (THz) | Particle conductivity (mW/(m K)) |
| --- | --- | --- | --- | --- | --- |
| 1 | 1.00 | 20.4 | 1.686 | 0.0775 | 221.9 |
| 2 | 1.19 | 20.3 | 1.697 | 0.0757 | 167.3 |
| 3 | 1.36 | 20.3 | 1.293 | 0.0717 | 54.2 |
| 4 | 1.50 | 20.5 | 1.194 | 0.0821 | 25.1 |
| 5 | 1.61 | 20.5 | 1.127 | 0.0835 | 34.1 |
| 6 | 1.68 | 20.5 | 1.061 | 0.0707 | 30.7 |
| 7 | 1.79 | 20.5 | 0.835 | 0.0749 | 14.8 |
| 8 | 1.88 | 20.5 | 0.800 | 0.0688 | 14.6 |
| 9 | 1.96 | 20.5 | 0.861 | 0.0701 | 14.6 |
| 10 | 2.02 | 20.5 | 0.694 | 0.0746 | 9.2 |
| 11 | 2.09 | 20.4 | 0.632 | 0.0731 | 7.4 |
| 12 | 2.15 | 20.4 | 0.704 | 0.0787 | 9.0 |
| 13 | 2.24 | 20.4 | 0.728 | 0.0830 | 9.4 |
| 14 | 2.30 | 20.4 | 0.729 | 0.0846 | 9.3 |
| 15 | 2.36 | 20.4 | 0.720 | 0.0878 | 9.2 |
| 16 | 2.42 | 20.4 | 0.497 | 0.0914 | 3.7 |
| 17 | 2.49 | 20.4 | 0.649 | 0.0910 | 6.2 |
| 18 | 2.53 | 20.4 | 0.627 | 0.0924 | 5.8 |
| 19 | 2.58 | 20.3 | 0.559 | 0.0888 | 4.7 |
| 20 | 2.66 | 20.3 | 0.493 | 0.0919 | 3.7 |
| 21 | 2.71 | 20.3 | 0.484 | 0.0938 | 3.5 |
| 22 | 2.78 | 20.3 | 0.519 | 0.1037 | 3.3 |
| 23 | 2.86 | 20.3 | 0.423 | 0.0921 | 2.6 |
| 24 | 2.92 | 20.3 | 0.386 | 0.1075 | 2.4 |
| 25 | 2.98 | 20.3 | 0.383 | 0.1043 | 2.2 |
| 26 | 3.05 | 20.2 | 0.411 | 0.1213 | 2.4 |
| 27 | 3.10 | 20.2 | 0.453 | 0.1202 | 3.0 |
| 28 | 3.18 | 20.2 | 0.363 | 0.1298 | 1.6 |
| 29 | 3.26 | 20.2 | 0.447 | 0.1262 | 2.0 |
| 30 | 3.34 | 20.2 | 0.466 | 0.1552 | 2.1 |
| 31 | 3.41 | 20.1 | 0.387 | 0.1446 | 1.3 |
| 32 | 3.51 | 20.1 | 0.284 | 0.1394 | 0.9 |
| 33 | 3.56 | 20.1 | 0.368 | 0.1386 | 1.4 |
| 34 | 3.60 | 20.1 | 0.333 | 0.1464 | 1.0 |
| 35 | 3.68 | 20.1 | 0.428 | 0.1553 | 1.6 |
| 36 | 3.77 | 20.0 | 0.472 | 0.1582 | 1.9 |
| 37 | 3.90 | 20.0 | 0.509 | 0.1789 | 2.2 |
| 38 | 3.96 | 20.0 | 0.478 | 0.2229 | 1.3 |
| 39 | 4.10 | 19.9 | 0.624 | 0.1974 | 2.5 |
| 40 | 4.17 | 19.9 | 0.524 | 0.2127 | 1.8 |
| 41 | 4.28 | 19.8 | 0.469 | 0.1953 | 1.9 |
| 42 | 4.35 | 19.8 | 0.474 | 0.2100 | 1.7 |
| 43 | 4.45 | 19.8 | 0.297 | 0.2112 | 0.6 |
| 44 | 4.53 | 19.8 | 0.380 | 0.2144 | 0.9 |
| 45 | 4.67 | 19.7 | 0.401 | 0.2280 | 0.9 |
| 46 | 4.77 | 19.7 | 0.420 | 0.2402 | 0.9 |
| 47 | 4.88 | 19.6 | 0.371 | 0.2358 | 0.8 |
| 48 | 4.97 | 19.6 | 0.340 | 0.2185 | 0.7 |
| 49 | 5.15 | 19.5 | 0.306 | 0.2548 | 0.5 |
| 50 | 5.24 | 19.5 | 0.374 | 0.2589 | 0.7 |
| 51 | 5.36 | 19.4 | 0.287 | 0.2752 | 0.4 |
| 52 | 5.51 | 19.4 | 0.347 | 0.2868 | 0.5 |
| 53 | 5.62 | 19.3 | 0.352 | 0.3024 | 0.6 |
| 54 | 5.79 | 19.2 | 0.474 | 0.3029 | 0.9 |
| 55 | 5.97 | 19.1 | 0.457 | 0.3346 | 0.8 |
| 56 | 6.16 | 19.0 | 0.552 | 0.3333 | 1.1 |
| 57 | 6.34 | 19.0 | 0.410 | 0.3341 | 0.7 |
| 58 | 6.49 | 18.9 | 0.596 | 0.3360 | 1.4 |
| 59 | 6.71 | 18.8 | 0.491 | 0.3159 | 1.0 |
| 60 | 6.83 | 18.7 | 0.665 | 0.3165 | 1.6 |
| 61 | 7.03 | 18.6 | 0.594 | 0.3195 | 1.4 |
| 62 | 7.15 | 18.5 | 0.461 | 0.3063 | 0.9 |
| 63 | 7.35 | 18.4 | 0.572 | 0.2982 | 1.3 |
| 64 | 7.48 | 18.3 | 0.540 | 0.2980 | 1.2 |
| 65 | 7.67 | 18.2 | 0.580 | 0.3040 | 1.6 |
| 66 | 7.83 | 18.1 | 0.737 | 0.3024 | 2.1 |
| 67 | 8.03 | 18.0 | 0.773 | 0.3370 | 2.3 |
| 68 | 8.22 | 17.9 | 0.719 | 0.3241 | 2.2 |
| 69 | 8.35 | 17.8 | 0.688 | 0.3308 | 1.6 |
| 70 | 8.45 | 17.8 | 0.519 | 0.3059 | 1.1 |
| 71 | 8.57 | 17.7 | 0.742 | 0.2988 | 2.1 |
| 72 | 8.75 | 17.6 | 0.639 | 0.3026 | 1.6 |
| 73 | 8.97 | 17.4 | 0.460 | 0.2799 | 1.0 |
| 74 | 9.09 | 17.4 | 0.680 | 0.2689 | 1.9 |
| 75 | 9.22 | 17.3 | 0.505 | 0.2722 | 1.1 |
| 76 | 9.33 | 17.2 | 0.552 | 0.2829 | 1.2 |
| 77 | 9.63 | 17.0 | 0.461 | 0.3364 | 0.7 |
| 78 | 9.78 | 16.9 | 0.615 | 0.3187 | 1.3 |
| 79 | 9.91 | 16.8 | 0.411 | 0.3086 | 0.6 |
| 80 | 10.04 | 16.7 | 0.342 | 0.3180 | 0.4 |
| 81 | 10.18 | 16.6 | 0.459 | 0.2706 | 0.9 |
| 82 | 10.29 | 16.5 | 0.476 | 0.2729 | 1.1 |
| 83 | 10.55 | 16.4 | 0.397 | 0.2929 | 0.6 |
| 84 | 10.69 | 16.3 | 0.364 | 0.2702 | 0.5 |
| 85 | 10.89 | 16.1 | 0.589 | 0.2568 | 1.6 |
| 86 | 11.01 | 16.0 | 0.505 | 0.2366 | 1.3 |
| 87 | 11.19 | 15.9 | 0.503 | 0.2116 | 1.2 |
| 88 | 11.34 | 15.8 | 0.510 | 0.2201 | 1.2 |
| 89 | 11.62 | 15.6 | 0.562 | 0.2443 | 1.4 |
| 90 | 11.73 | 15.5 | 0.389 | 0.2392 | 0.7 |
| 91 | 11.86 | 15.4 | 0.305 | 0.2174 | 0.4 |
| 92 | 11.98 | 15.3 | 0.462 | 0.2253 | 1.0 |
| 93 | 12.10 | 15.2 | 0.473 | 0.2217 | 1.6 |
| 94 | 12.27 | 15.1 | 0.525 | 0.2398 | 1.2 |
| 95 | 12.40 | 15.0 | 0.457 | 0.2296 | 0.9 |
| 96 | 12.55 | 14.9 | 0.243 | 0.2210 | 0.3 |
| 97 | 12.61 | 14.9 | 0.279 | 0.2255 | 0.3 |
| 98 | 12.70 | 14.8 | 0.232 | 0.2410 | 0.2 |
| 99 | 12.90 | 14.6 | 0.515 | 0.2676 | 0.9 |
| 100 | 13.02 | 14.6 | 0.393 | 0.2711 | 0.5 |
| 101 | 13.25 | 14.4 | 0.634 | 0.2828 | 1.4 |
| 102 | 13.44 | 14.2 | 0.529 | 0.2977 | 0.9 |
| 103 | 13.83 | 13.9 | 0.439 | 0.2657 | 0.7 |
| 104 | 14.24 | 13.6 | 0.341 | 0.3034 | 0.4 |
| 105 | 15.75 | 12.5 | 0.411 | 0.4448 | 0.3 |
| 106 | 16.19 | 12.1 | 0.354 | 0.5874 | 0.2 |
| 107 | 16.33 | 12.0 | 0.303 | 0.6035 | 0.1 |
| 108 | 16.75 | 11.7 | 0.629 | 0.6478 | 0.7 |
| 109 | 18.60 | 10.4 | 1.615 | 0.6752 | 2.7 |
| 110 | 19.17 | 9.9 | 0.530 | 0.5456 | 0.3 |
| 111 | 19.45 | 9.7 | 0.469 | 0.4431 | 0.4 |
| 112 | 19.64 | 9.6 | 0.527 | 0.4072 | 0.4 |
| 113 | 20.38 | 9.1 | 1.546 | 0.6674 | 2.4 |
| 114 | 20.81 | 8.8 | 1.929 | 0.6130 | 3.5 |
| 115 | 21.53 | 8.3 | 0.866 | 0.5359 | 0.8 |
| 116 | 21.77 | 8.2 | 0.668 | 0.4409 | 0.7 |
| 117 | 21.93 | 8.1 | 0.714 | 0.3590 | 0.9 |
| 118 | 22.13 | 8.0 | 0.813 | 0.4476 | 0.9 |
| 119 | 22.45 | 7.8 | 0.793 | 0.3436 | 1.1 |
| 120 | 22.64 | 7.6 | 0.863 | 0.3035 | 1.4 |
| 121 | 22.99 | 7.4 | 0.508 | 0.2645 | 0.5 |
| 122 | 23.19 | 7.3 | 0.698 | 0.2634 | 2.2 |
| 123 | 23.47 | 7.1 | 0.400 | 0.3001 | 0.2 |
| 124 | 23.63 | 7.0 | 0.403 | 0.3207 | 0.3 |
| 125 | 23.93 | 6.9 | 1.043 | 0.3511 | 1.6 |
| 126 | 24.29 | 6.7 | 1.704 | 0.3405 | 7.8 |
| 127 | 26.06 | 5.7 | 0.713 | 0.2893 | 0.7 |
| 128 | 26.14 | 5.7 | 0.649 | 0.2716 | 0.6 |
| 129 | 26.63 | 5.4 | 0.635 | 0.2839 | 0.6 |
| 130 | 26.68 | 5.4 | 0.634 | 0.2618 | 0.6 |
| 131 | 27.05 | 5.2 | 0.457 | 0.2808 | 0.2 |
| 132 | 27.12 | 5.2 | 0.443 | 0.2683 | 0.2 |

The heat capacity comes to 2.15 MJ/(m³ K), and the last column to 0.796 W/(m K). The mean mode moves at 0.58 km/s and has a width of 0.23 THz, against a mean spacing between branches of 27.30/132 = 0.21 THz. Weighted by the particle conductivity, the median speed is 2.21 km/s, the median lifetime 4.0 ps and the median mean free path 9.3 nm.

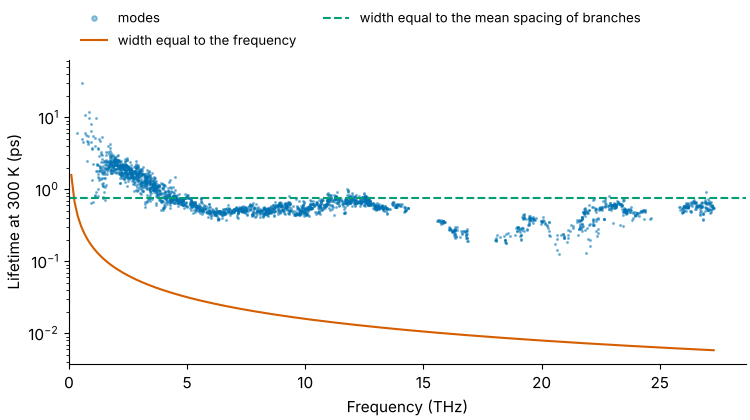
The lifetimes at 300 K of 2,500 modes of S2, picked at random from the mesh's distinct wave vectors. Modes below the dashed line overlap their neighbours, as do some above it where branches crowd. Below the solid line a mode would hardly oscillate, and none of those drawn lies there.

#### The conductivity

Conductivities are in W/(m K). x, y and z are the Cartesian axes in which the conventional cell's unit vectors are a = (1.000, 0.000, 0.000), b = (0.000, 1.000, 0.000), c = (−0.295, 0.000, 0.956).

| T (K) | xx | yy | zz | yz | xz | xy | Mean as particles | Mean between branches | Mean in total | Width ÷ frequency, capped at 100%, mean by heat capacity |
| --- | --- | --- | --- | --- | --- | --- | --- | --- | --- | --- |
| 50 | 4.717 | 5.612 | 6.908 | 0.000 | −0.702 | 0.000 | 5.681 | 0.065 | 5.745 | 0.5% |
| 100 | 2.197 | 2.767 | 2.785 | 0.000 | −0.275 | 0.000 | 2.389 | 0.194 | 2.583 | 1.3% |
| 150 | 1.606 | 2.079 | 1.866 | 0.000 | −0.173 | 0.000 | 1.551 | 0.299 | 1.850 | 1.9% |
| 200 | 1.364 | 1.792 | 1.481 | 0.000 | −0.126 | 0.000 | 1.166 | 0.380 | 1.546 | 2.5% |
| 300 | 1.167 | 1.540 | 1.152 | 0.000 | −0.082 | 0.000 | 0.796 | 0.490 | 1.286 | 3.7% |
| 400 | 1.082 | 1.420 | 1.010 | 0.000 | −0.061 | 0.000 | 0.610 | 0.561 | 1.171 | 4.8% |
| 500 | 1.033 | 1.345 | 0.933 | 0.000 | −0.048 | 0.000 | 0.495 | 0.608 | 1.104 | 5.9% |
| 600 | 1.000 | 1.291 | 0.887 | 0.000 | −0.039 | 0.000 | 0.417 | 0.642 | 1.059 | 7.0% |
| 750 | 0.967 | 1.233 | 0.846 | 0.000 | −0.030 | 0.000 | 0.337 | 0.679 | 1.015 | 8.7% |
| 900 | 0.944 | 1.190 | 0.825 | 0.000 | −0.024 | 0.000 | 0.282 | 0.704 | 0.986 | 10.4% |

At 300 K the principal values are 1.08, 1.24 and 1.54, and the terms between branches give 38% of the mean. From 300 to 600 K the mean goes as T to the power −0.28, where particles with a classical heat capacity would give −1. The value at 50 K hangs on few modes, and is the least sure.

With the heat capacity C, the mean conductivity gives the diffusivity κ/C, which sets how fast a change of temperature spreads, and the effusivity √(κC), which sets how much heat a surface takes up.

| T (K) | κ (W/(m K)) | C (MJ/(m³ K)) | Diffusivity (mm²/s) | Effusivity (W √s/(m² K)) |
| --- | --- | --- | --- | --- |
| 100 | 2.58 | 1.13 | 2.28 | 1710 |
| 300 | 1.29 | 2.15 | 0.599 | 1660 |
| 600 | 1.06 | 2.53 | 0.419 | 1640 |

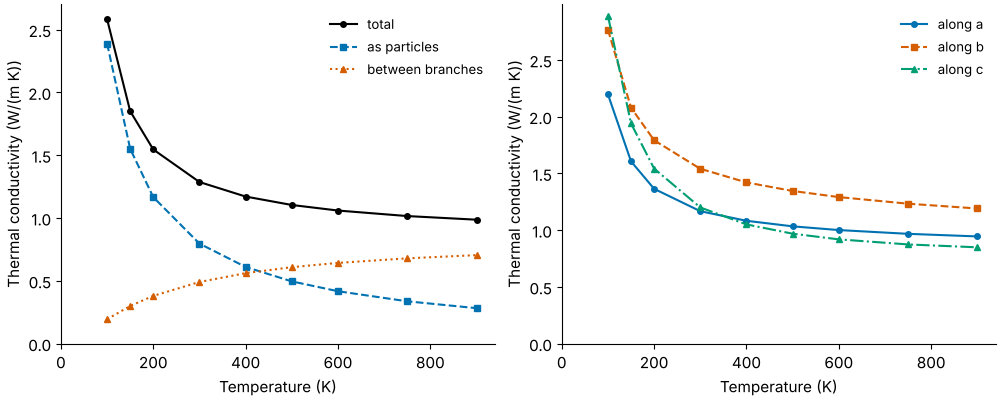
The lattice's thermal conductivity of S2, from the first run (on a mesh, with Lorentzian lines), as the mean over directions with its two parts (left), and in total along the conventional cell's axes (right).

#### Which phonons carry it

| Frequency (THz) | Particle conductivity at 300 K (mW/(m K)) |
| --- | --- |
| 0.00 to 1.36 | 444.2 |
| 1.36 to 2.73 | 213.1 |
| 2.73 to 4.09 | 36.0 |
| 4.09 to 5.46 | 12.9 |
| 5.46 to 6.82 | 7.3 |
| 6.82 to 8.19 | 11.9 |
| 8.19 to 9.55 | 14.0 |
| 9.55 to 10.92 | 7.5 |
| 10.92 to 12.28 | 9.9 |
| 12.28 to 13.64 | 5.9 |
| 13.64 to 15.01 | 1.1 |
| 15.01 to 16.37 | 0.6 |
| 16.37 to 17.74 | 0.7 |
| 17.74 to 19.10 | 2.8 |
| 19.10 to 20.47 | 2.9 |
| 20.47 to 21.83 | 5.5 |
| 21.83 to 23.20 | 6.8 |
| 23.20 to 24.56 | 9.4 |
| 24.56 to 25.93 | 1.0 |
| 25.93 to 27.29 | 2.7 |

| Mean free path up to (nm) | Share of the particle conductivity |
| --- | --- |
| 0.24 | 1.3% |
| 0.48 | 7.0% |
| 0.96 | 15.4% |
| 1.9 | 24.1% |
| 3.9 | 38.1% |
| 7.7 | 48.4% |
| 15 | 58.1% |
| 31 | 73.9% |
| 62 | 88.0% |

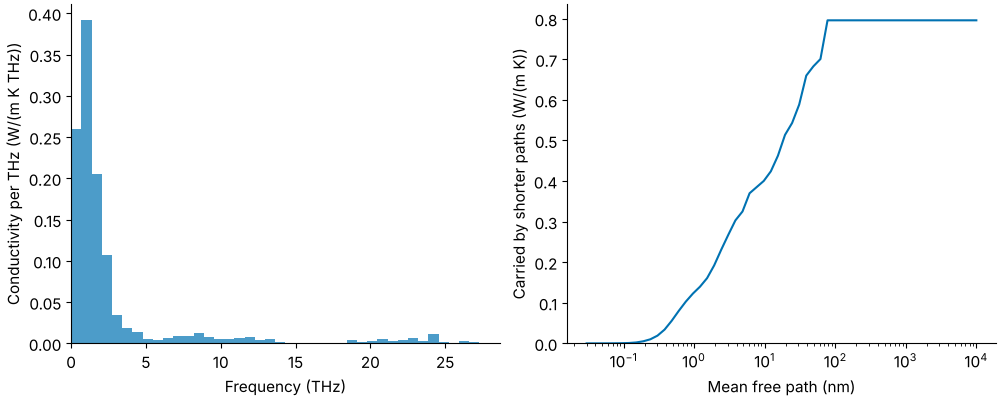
Which phonons of S2 carry the particle part of the conductivity at 300 K, by frequency (left) and accumulated over mean free path (right). Half of it comes from under 1.1 THz, and half from paths shorter than 9.3 nm.

Walls a distance L apart add a rate of about v/L to each mode. This is the mean conductivity with them, taking the terms between branches as unchanged, beside that of an isotopically pure crystal.

| T (K) | Large crystal | L = 10 nm | L = 30 nm | L = 100 nm | L = 1,000 nm | No isotopes |
| --- | --- | --- | --- | --- | --- | --- |
| 100 | 2.58 | 0.898 | 1.31 | 1.81 | 2.43 | 2.59 |
| 300 | 1.29 | 0.920 | 1.06 | 1.18 | 1.27 | 1.29 |
| 600 | 1.06 | 0.922 | 0.984 | 1.03 | 1.06 | 1.06 |

#### Convergence

At 300 K, as means over directions in W/(m K):

| Run | Wave vectors | Range of the constants (Å) | As particles | Between branches | Total |
| --- | --- | --- | --- | --- | --- |
| Main | 90 | 5.30 | 0.796 | 0.490 | 1.286 |
| Coarser mesh | 48 | 5.30 | 0.584 | 0.494 | 1.078 |
| Coarser mesh and shorter range | 48 | 4.34 | 0.535 | 0.498 | 1.033 |

The runs' differences give an error bar on the mean at 300 K. Where the finer mesh gives more, what a mesh misses is taken to go as its spacing.

| Source | Arithmetic | Change (W/(m K)) |
| --- | --- | --- |
| Mesh, carried on to an endless one | (1.286 − 1.078)/(∛(90/48) − 1) | 0.892 |
| Range of the constants | 1.033 − 1.078 | −0.045 |

The root of the sum of their squares is 0.893 W/(m K).

A finite mesh misses the longest sound waves, and relaxation times treat collisions that keep the crystal momentum as if they resisted the flow. Both tend to make the value too low, and leaving out four-phonon scattering and defects makes it too high.

### The polymorph's values

At 300 K the mean is 1.3 ± 0.9 W/(m K). That bar is the mean's alone, and covers the mesh and the range of the third-order constants, but those constants weren't tested against DFT for S2. It doesn't cover the harmonic supercell's size, four-phonon scattering, the shift of frequencies with temperature or defects, which may matter more.

At 300 K S2 conducts 1.17, 1.54 and 1.20 W/(m K) along its conventional axes a, b and c. Half of its particle part comes from mean free paths under 9.3 nm, and grains of 30 nm would bring the mean down to 1.06 W/(m K).

In S2 a coarser mesh changes the value at 300 K by −16%, so it isn't converged to better than that. With the force constants interpolated between the supercell's own wave vectors, S2 has imaginary modes down to 0.58i THz, which are left out of any sum that meets them. At q = (−1/6, 0, 1/6) in the conventional cell's reciprocal axes, interpolation gives 0.58i THz, and a supercell that holds that wave vector gives 0.45 THz. So that mode is an artefact of the interpolation. False softness tends to overstate the atoms' thermal motion, and makes other values that hang on the lowest modes less sure. For Ba in S2 42% of the rms force isn't harmonic at 600 K, so that element's motion is rough from there. No separate long-range electric term is added to the phonons, so the splitting of longitudinal from transverse optical modes is missing at Γ and rough near it. The values are for a perfect crystal, and assume that the phase survives at each temperature.



## Inelastic neutron scattering of polymorph S2

The phonons here are calculated in the learned interatomic potential that was used for the structure search.

A neutron that creates a phonon loses that phonon's energy, so the scattering at each momentum transfer Q maps the spectrum. For one mode of angular frequency ω and eigenvector e, the strength is |Σ b·exp(−Q·U·Q/2)·(Q·e)/√m|²·(n + 1)·ħ/(2ω). Σ runs over the primitive cell's N atoms, b is the natural element's coherent scattering length in pymatgen's table, U the atom's mean square displacement, m its mass and n the mode's occupation. The dynamical matrix is taken at Q with the atoms' positions in its phases, so e already holds the phase factor through which the atoms interfere. S(Q, E) is the sum of the strengths in an energy bin, averaged over the directions of Q, and divided by N and by the bin's width. Modes under 0.1 THz are left out.

### Polymorph S2

The phonons are the learned potential's, from a supercell of 3124 atoms. In each of 40 shells of Q, 0.25 1/Å thick, 100 vectors were drawn at random. The table gives S(Q, E) in thousandths of fm² per meV and atom, averaged over ranges of Q in 1/Å. Empty rows are skipped. Below the optical modes the scattering comes from few of the vectors, and is the least sure. Warming fills the low modes, but its thermal factor also weakens every one-phonon line, so the warm spectrum can lie under the cold one at high energies.

| Energy (meV) | 20 K, Q 0 to 2 | 20 K, Q 2 to 4 | 20 K, Q 4 to 6 | 20 K, Q 6 to 8 | 20 K, Q 8 to 10 | 300 K, Q 2 to 10 |
| --- | --- | --- | --- | --- | --- | --- |
| 0.0 to 2.6 | 0.3 | 2.3 | 14.7 | 28.9 | 32.1 | 134.5 |
| 2.6 to 5.2 | 0.8 | 14.9 | 36.3 | 72.5 | 106.9 | 220.5 |
| 5.2 to 7.8 | 1.7 | 22.4 | 69.1 | 109.8 | 158.7 | 249.8 |
| 7.8 to 10.4 | 1.8 | 24.3 | 66.9 | 115.6 | 165.2 | 201.4 |
| 10.4 to 13.0 | 1.8 | 20.8 | 53.6 | 96.9 | 139.6 | 135.6 |
| 13.0 to 15.7 | 1.8 | 18.5 | 49.5 | 85.9 | 122.0 | 104.3 |
| 15.7 to 18.3 | 1.4 | 16.1 | 42.7 | 71.9 | 104.9 | 77.9 |
| 18.3 to 20.9 | 1.4 | 14.1 | 37.6 | 67.5 | 95.7 | 65.9 |
| 20.9 to 23.5 | 1.2 | 13.1 | 35.9 | 61.9 | 89.9 | 55.9 |
| 23.5 to 26.1 | 0.7 | 11.4 | 29.5 | 48.8 | 72.9 | 41.7 |
| 26.1 to 28.7 | 0.9 | 12.5 | 31.9 | 57.0 | 80.8 | 44.2 |
| 28.7 to 31.3 | 1.2 | 13.6 | 35.4 | 57.7 | 82.8 | 44.2 |
| 31.3 to 33.9 | 1.1 | 11.0 | 27.0 | 47.1 | 72.2 | 35.0 |
| 33.9 to 36.5 | 1.3 | 12.4 | 30.6 | 56.1 | 76.8 | 37.9 |
| 36.5 to 39.1 | 1.5 | 11.4 | 29.7 | 50.2 | 74.4 | 33.7 |
| 39.1 to 41.7 | 1.5 | 10.5 | 25.3 | 48.2 | 67.2 | 30.4 |
| 41.7 to 44.4 | 1.5 | 9.5 | 22.7 | 43.4 | 60.8 | 26.6 |
| 44.4 to 47.0 | 1.5 | 9.0 | 21.9 | 40.1 | 57.9 | 25.1 |
| 47.0 to 49.6 | 1.7 | 8.8 | 21.5 | 39.2 | 56.4 | 24.1 |
| 49.6 to 52.2 | 2.3 | 11.1 | 28.2 | 48.7 | 71.2 | 30.6 |
| 52.2 to 54.8 | 1.9 | 7.4 | 19.8 | 35.6 | 53.9 | 21.9 |
| 54.8 to 57.4 | 1.0 | 4.6 | 11.0 | 20.5 | 29.1 | 11.9 |
| 57.4 to 60.0 | 0.6 | 2.4 | 6.0 | 11.5 | 15.8 | 6.4 |
| 62.6 to 65.2 | 0.2 | 1.0 | 2.6 | 4.6 | 7.0 | 2.8 |
| 65.2 to 67.8 | 0.6 | 4.0 | 9.7 | 18.2 | 27.5 | 11.0 |
| 67.8 to 70.4 | 0.2 | 1.7 | 4.4 | 7.6 | 10.8 | 4.5 |
| 73.1 to 75.7 | 0.1 | 0.4 | 0.9 | 1.7 | 2.6 | 1.1 |
| 75.7 to 78.3 | 0.1 | 0.7 | 1.8 | 3.1 | 4.8 | 1.9 |
| 78.3 to 80.9 | 0.5 | 3.2 | 8.4 | 15.5 | 22.0 | 9.0 |
| 80.9 to 83.5 | 0.3 | 1.8 | 4.3 | 8.0 | 12.6 | 4.9 |
| 83.5 to 86.1 | 0.2 | 1.2 | 3.0 | 5.3 | 8.0 | 3.3 |
| 86.1 to 88.7 | 0.2 | 1.2 | 2.8 | 5.2 | 7.8 | 3.2 |
| 88.7 to 91.3 | 0.5 | 3.5 | 9.4 | 16.4 | 25.1 | 9.9 |
| 91.3 to 93.9 | 0.3 | 2.7 | 7.0 | 12.4 | 18.5 | 7.4 |
| 93.9 to 96.5 | 0.3 | 2.7 | 7.3 | 12.4 | 19.1 | 7.7 |
| 96.5 to 99.1 | 0.3 | 2.9 | 7.6 | 13.1 | 21.7 | 8.3 |
| 99.1 to 101.8 | 0.2 | 1.5 | 3.8 | 6.2 | 10.2 | 3.9 |
| 101.8 to 104.4 | 0.0 | 0.1 | 0.3 | 0.5 | 0.6 | 0.3 |
| 104.4 to 107.0 | 0.0 | 0.0 | 0.2 | 0.4 | 0.3 | 0.2 |
| 107.0 to 109.6 | 0.7 | 2.4 | 5.8 | 10.9 | 17.3 | 6.6 |
| 109.6 to 112.2 | 1.0 | 2.8 | 7.4 | 14.5 | 22.0 | 8.4 |
| 112.2 to 114.8 | 0.2 | 0.7 | 1.9 | 3.5 | 5.3 | 2.1 |

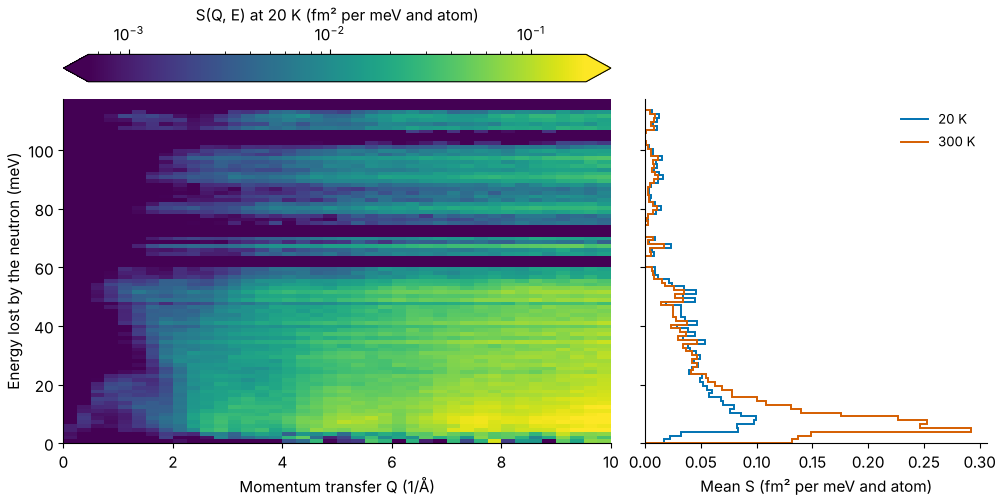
The coherent one-phonon scattering by a powder of S2 at 20 K (left, on a logarithmic scale), and its mean over Q from 2 to 10 1/Å at two temperatures (right). The speckle comes from sampling 100 vectors in each shell of Q.

These are the peaks of the mean spectrum at 20 K. A peak is a bin, 1.30 meV wide, that stands over three combined standard errors above the dip between it and any higher one. The search starts after the first bin that lies wholly above 0.1 THz, and at most the ten highest are listed.

| Energy (meV) | THz | S (fm² per meV and atom) | Standard error of S over ten batches of directions |
| --- | --- | --- | --- |
| 8.5 | 2.05 | 0.0997 | ±0.0016 |
| 26.7 | 6.47 | 0.0474 | ±0.0009 |
| 29.4 | 7.10 | 0.0489 | ±0.0006 |
| 34.6 | 8.36 | 0.0537 | ±0.0006 |
| 37.2 | 8.99 | 0.0443 | ±0.0009 |
| 41.1 | 9.94 | 0.0469 | ±0.0005 |
| 48.9 | 11.83 | 0.0444 | ±0.0007 |
| 51.5 | 12.46 | 0.0454 | ±0.0010 |
| 67.2 | 16.24 | 0.0234 | ±0.0003 |
| 90.7 | 21.92 | 0.0160 | ±0.0004 |

### Limits

As a test, six supercells were drawn from the harmonic phonons' own distribution of displacements, with zero-point motion. This is the rms force that the harmonic constants miss in them, as a share of the whole, at the first of 100, 300 and 600 K where it passes 40%. The test's supercell is smaller than the phonons', and has harmonic constants of its own. A large share need not shift an element's mean frequency much.

| T (K) | All atoms of S2 | O | Sn | Ba | W |
| --- | --- | --- | --- | --- | --- |
| 600 | 34% | 36% | 31% | 42% | 28% |

The bars cover the sampling alone. Incoherent scattering, absorption, scattering by several phonons and the modes' widths are left out, as is which Q and E an instrument can reach. With the force constants interpolated between the supercell's own wave vectors, S2 has imaginary modes down to 0.58i THz, which are left out of any sum that meets them. At q = (−1/6, 0, 1/6) in the conventional cell's reciprocal axes, interpolation gives 0.58i THz, and a supercell that holds that wave vector gives 0.45 THz. So that mode is an artefact of the interpolation. False softness tends to overstate the atoms' thermal motion, and makes other values that hang on the lowest modes less sure. For Ba in S2 42% of the rms force isn't harmonic at 600 K, so that element's motion is rough from there. No separate long-range electric term is added to the phonons, so the splitting of longitudinal from transverse optical modes is missing at Γ and rough near it.

## Powder patterns and thermal motion of polymorph S2

DFT here is VASP in r²SCAN+rVV10.

The phonons here are calculated in the learned interatomic potential that was used for the structure search.

A powder pattern is how a laboratory would recognise the phase. The lines' places follow from the cell by Bragg's law, λ = 2d sin θ, and their strengths from the structure factor F = Σ f·exp(−2π² g·U·g)·exp(2πi g·r), summed over the atoms. Here g is the reciprocal vector of length 1/d, r an atom's place, U its tensor of mean square displacements, and f its scattering strength. For X-rays f starts at the atomic number and falls with sin θ/λ, and for neutrons it's a fixed length, which doesn't grow with the atomic number. Both come from standard tables for neutral, natural atoms. The wavelength is set to λ = 1.5406 Å (copper Kα₁) throughout.

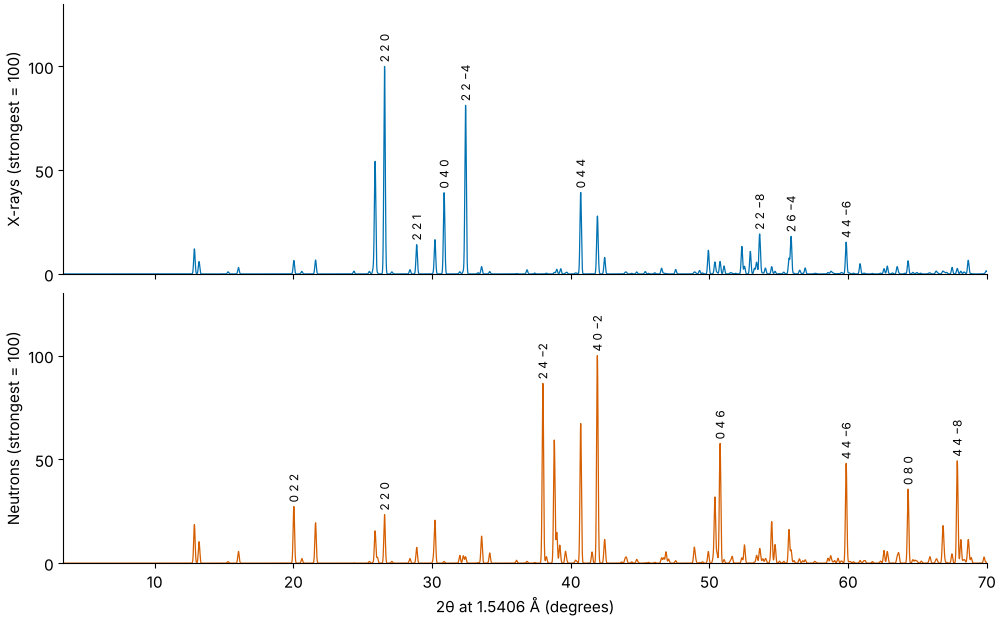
The calculated powder pattern of S2, for X-rays (top) and neutrons (bottom). Lines are given a full width of 0.12°, and some strong peaks are labelled, in the conventional cell of S2, by the reflection that adds the most at their top.

### Polymorph S2

DFT's static cell, in Cm, has a = 8.516, b = 11.556 and c = 14.326 Å, with α = 90.0°, β = 107.2° and γ = 90.0°. The thermal strain comes from the learned potential's phonons in twelve strained cells. To first order it is the elastic compliance times Σ E·γ/V, where E is a mode's energy with its zero-point part, γ its Grüneisen tensor and V the volume. At 300 K that gives 1.17%, 0.18% and 0.61% along a, b and c. The cell then has a = 8.615, b = 11.577 and c = 14.413 Å, with α = 90.0°, β = 107.4° and γ = 90.0°, which is 1.8% larger in volume. The fractional coordinates are left as DFT's.

#### Thermal motion

An atom of mass m has U = Σ E·e·e*/(m·ω²), averaged over the mesh's wave vectors and summed over the branches, where E is a mode's energy with its zero-point part and e the atom's part of its eigenvector. These come from the learned potential's harmonic phonons, on a mesh of 10×10×4. A finite mesh misses a little of the longest waves' motion. At 300 K the distinct sites have the following, in Å², with B = 8π²U for the mean.

| Element and Wyckoff letter | x | y | z | Least U | Middle | Greatest | Mean U | B |
| --- | --- | --- | --- | --- | --- | --- | --- | --- |
| O b | 0.5834 | 0.1184 | 0.9618 | 0.0056 | 0.0095 | 0.0104 | 0.0085 | 0.67 |
| O a | 0.4189 | 0.0000 | 0.5797 | 0.0056 | 0.0119 | 0.0178 | 0.0118 | 0.93 |
| O a | 0.8543 | 0.0000 | 0.5676 | 0.0062 | 0.0106 | 0.0128 | 0.0099 | 0.78 |
| O b | 0.2585 | 0.8696 | 0.8297 | 0.0051 | 0.0095 | 0.0226 | 0.0124 | 0.98 |
| O b | 0.8103 | 0.8570 | 0.8472 | 0.0060 | 0.0103 | 0.0145 | 0.0103 | 0.81 |
| O b | 0.6879 | 0.1254 | 0.6598 | 0.0051 | 0.0157 | 0.0163 | 0.0124 | 0.98 |
| O b | 0.1676 | 0.1444 | 0.6327 | 0.0061 | 0.0113 | 0.0240 | 0.0138 | 1.09 |
| O b | 0.4739 | 0.2386 | 0.7381 | 0.0086 | 0.0114 | 0.0129 | 0.0109 | 0.86 |
| O b | 0.5793 | 0.1189 | 0.4642 | 0.0057 | 0.0099 | 0.0115 | 0.0090 | 0.71 |
| O a | 0.4388 | 0.0000 | 0.0830 | 0.0061 | 0.0132 | 0.0154 | 0.0116 | 0.91 |
| O a | 0.8681 | 0.0000 | 0.0632 | 0.0055 | 0.0116 | 0.0195 | 0.0122 | 0.96 |
| O b | 0.2489 | 0.8708 | 0.3288 | 0.0056 | 0.0107 | 0.0261 | 0.0141 | 1.11 |
| O b | 0.7917 | 0.8565 | 0.3428 | 0.0059 | 0.0092 | 0.0187 | 0.0113 | 0.89 |
| O b | 0.7084 | 0.1284 | 0.1547 | 0.0051 | 0.0116 | 0.0209 | 0.0125 | 0.99 |
| O b | 0.1606 | 0.1442 | 0.1325 | 0.0058 | 0.0126 | 0.0306 | 0.0163 | 1.29 |
| O b | 0.4810 | 0.2319 | 0.2373 | 0.0082 | 0.0103 | 0.0153 | 0.0113 | 0.89 |
| Sn a | 0.1588 | 0.0000 | 0.5440 | 0.0050 | 0.0057 | 0.0089 | 0.0065 | 0.52 |
| Sn a | 0.0976 | 0.0000 | 0.0405 | 0.0048 | 0.0053 | 0.0078 | 0.0060 | 0.47 |
| Ba b | 0.3720 | 0.7420 | 0.5190 | 0.0084 | 0.0094 | 0.0110 | 0.0096 | 0.76 |
| Ba a | 0.0004 | 0.0000 | 0.7626 | 0.0070 | 0.0085 | 0.0102 | 0.0085 | 0.67 |
| Ba a | 0.5323 | 0.0000 | 0.7906 | 0.0071 | 0.0072 | 0.0102 | 0.0082 | 0.65 |
| Ba b | 0.3492 | 0.7604 | 0.0186 | 0.0076 | 0.0088 | 0.0104 | 0.0089 | 0.71 |
| Ba a | 0.9690 | 0.0000 | 0.2692 | 0.0064 | 0.0087 | 0.0096 | 0.0082 | 0.65 |
| Ba a | 0.4844 | 0.0000 | 0.2900 | 0.0075 | 0.0082 | 0.0113 | 0.0090 | 0.71 |
| W b | 0.2694 | 0.7502 | 0.7498 | 0.0041 | 0.0052 | 0.0077 | 0.0057 | 0.45 |
| W a | 0.6288 | 0.0000 | 0.5500 | 0.0045 | 0.0051 | 0.0054 | 0.0050 | 0.39 |
| W b | 0.6957 | 0.2472 | 0.2469 | 0.0044 | 0.0056 | 0.0073 | 0.0058 | 0.45 |
| W a | 0.6302 | 0.0000 | 0.0484 | 0.0044 | 0.0051 | 0.0056 | 0.0050 | 0.40 |

| T (K) | Mean U of O | Mean U of Sn | Mean U of Ba | Mean U of W |
| --- | --- | --- | --- | --- |
| 0 | 0.0037 | 0.0012 | 0.0014 | 0.0008 |
| 100 | 0.0054 | 0.0024 | 0.0032 | 0.0020 |
| 200 | 0.0085 | 0.0043 | 0.0060 | 0.0037 |
| 300 | 0.0118 | 0.0062 | 0.0089 | 0.0055 |
| 400 | 0.0153 | 0.0083 | 0.0118 | 0.0073 |
| 600 | 0.0225 | 0.0123 | 0.0176 | 0.0109 |
| 900 | 0.0334 | 0.0184 | 0.0264 | 0.0162 |

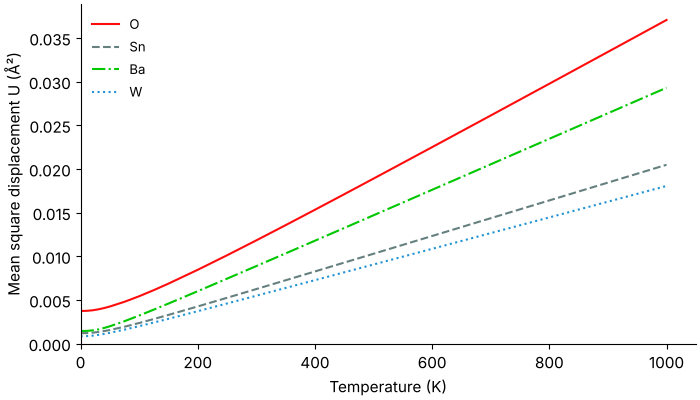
The harmonic mean square displacement along one direction in S2, averaged over directions and over each element's atoms. What remains at 0 K is zero-point motion.

#### The strongest X-ray line, worked through

For 0 0 4, d = 3.4381 Å, so 2θ = 25.89° and sin θ/λ = 0.1454 per Å. Each element's sum is over its atoms in the calculated cell of 44, and holds their phases and thermal factors.

| Element | f (electrons) | Sum, real part | Imaginary part |
| --- | --- | --- | --- |
| O | 6.55 | −5.931 | 2.009 |
| Sn | 43.59 | 0.966 | 1.729 |
| Ba | 48.14 | 6.354 | 4.229 |
| W | 66.49 | 4.611 | 1.711 |

Adding f times each sum gives |F| = 737.4 electrons. The line's strength is |F|² times the number of equivalent reflections, 2, times the Lorentz and polarisation factor (1 + cos²2θ)/(sin²θ·cos θ) = 37.0. Neutrons have the same form without the factor 1 + cos²2θ.

#### Lines

From 2θ = 3.1° to 70°, 166 distinct reflections reach 1% of the strongest for X-rays or for neutrons. These are the 150 strongest. Reflections that overlap are listed apart.

| h k l | d (Å) | 2θ (°) | Equivalents | X-ray F (electrons) | X-ray strength (strongest = 100) | Neutron F (fm) | Neutron strength (strongest = 100) |
| --- | --- | --- | --- | --- | --- | --- | --- |
| 0 0 2 | 6.8763 | 12.86 | 2 | 169.4 | 22.3 | 32.3 | 23.9 |
| 1 1 0 | 6.7026 | 13.20 | 4 | 85.9 | 10.9 | 17.2 | 12.9 |
| 0 2 0 | 5.7884 | 15.29 | 2 | 59.0 | 1.9 | 7.7 | 1.0 |
| 1 1 −2 | 5.5200 | 16.04 | 4 | 75.4 | 5.6 | 15.4 | 7.1 |
| 0 2 2 | 4.4283 | 20.04 | 4 | 138.1 | 12.0 | 42.7 | 34.9 |
| 2 0 −1 | 4.3077 | 20.60 | 2 | 76.7 | 1.7 | 8.8 | 0.7 |
| 1 1 2 | 4.3034 | 20.62 | 4 | 30.2 | 0.5 | 10.8 | 2.1 |
| 2 0 −2 | 4.1113 | 21.60 | 2 | 147.7 | 5.9 | 40.7 | 13.7 |
| 2 0 0 | 4.1103 | 21.60 | 2 | 156.4 | 6.6 | 36.8 | 11.2 |
| 2 0 1 | 3.6498 | 24.37 | 2 | 83.7 | 1.5 | 3.6 | 0.1 |
| 1 3 −1 | 3.4934 | 25.48 | 4 | 57.7 | 1.3 | 6.4 | 0.5 |
| 2 2 −1 | 3.4558 | 25.76 | 4 | 106.9 | 4.2 | 5.8 | 0.4 |
| 0 0 4 | 3.4381 | 25.89 | 2 | 737.4 | 100.0 | 58.4 | 19.9 |
| 1 1 −4 | 3.4164 | 26.06 | 4 | 43.2 | 0.7 | 17.4 | 3.5 |
| 2 2 −2 | 3.3519 | 26.57 | 4 | 499.9 | 87.0 | 35.2 | 13.8 |
| 2 2 0 | 3.3513 | 26.58 | 4 | 529.9 | 97.7 | 38.1 | 16.1 |
| 1 3 −2 | 3.2878 | 27.10 | 4 | 64.1 | 1.4 | 9.6 | 1.0 |
| 2 0 −4 | 3.1399 | 28.40 | 2 | 110.2 | 1.8 | 17.8 | 1.5 |
| 2 0 2 | 3.1385 | 28.42 | 2 | 114.7 | 2.0 | 16.4 | 1.3 |
| 2 2 −3 | 3.0882 | 28.89 | 4 | 208.2 | 12.6 | 22.3 | 4.7 |
| 2 2 1 | 3.0873 | 28.90 | 4 | 215.7 | 13.6 | 23.1 | 5.1 |
| 1 3 2 | 2.9658 | 30.11 | 4 | 26.3 | 0.2 | 17.3 | 2.6 |
| 0 2 4 | 2.9560 | 30.21 | 4 | 338.6 | 30.4 | 54.8 | 26.1 |
| 0 4 0 | 2.8942 | 30.87 | 2 | 755.7 | 72.2 | 15.9 | 1.1 |
| 1 1 4 | 2.7947 | 32.00 | 4 | 88.8 | 1.8 | 24.8 | 4.8 |
| 3 1 −2 | 2.7733 | 32.25 | 4 | 65.0 | 1.0 | 20.9 | 3.4 |
| 3 1 −1 | 2.7730 | 32.26 | 4 | 73.4 | 1.2 | 12.3 | 1.2 |
| 2 2 −4 | 2.7600 | 32.41 | 4 | 593.1 | 80.1 | 16.3 | 2.0 |
| 2 2 2 | 2.7590 | 32.42 | 4 | 558.7 | 71.0 | 16.0 | 2.0 |
| 0 4 2 | 2.6676 | 33.57 | 4 | 145.4 | 4.5 | 38.0 | 10.4 |
| 3 1 0 | 2.6665 | 33.58 | 4 | 86.3 | 1.6 | 28.4 | 5.8 |
| 1 3 −4 | 2.6228 | 34.16 | 4 | 83.4 | 1.4 | 28.8 | 5.8 |
| 3 1 −4 | 2.4868 | 36.09 | 4 | 37.5 | 0.3 | 16.6 | 1.7 |
| 2 2 −5 | 2.4378 | 36.84 | 4 | 106.2 | 1.9 | 10.1 | 0.6 |
| 2 2 3 | 2.4369 | 36.85 | 4 | 101.7 | 1.8 | 9.1 | 0.5 |
| 2 4 −2 | 2.3666 | 37.99 | 4 | 13.3 | 0.0 | 102.3 | 59.7 |
| 2 4 0 | 2.3664 | 37.99 | 4 | 19.3 | 0.1 | 94.9 | 51.4 |
| 1 1 −6 | 2.3516 | 38.24 | 4 | 65.9 | 0.7 | 26.5 | 4.0 |
| 2 0 −6 | 2.3187 | 38.81 | 2 | 83.9 | 0.5 | 123.6 | 42.0 |
| 2 0 4 | 2.3178 | 38.82 | 2 | 103.7 | 0.8 | 113.1 | 35.1 |
| 1 3 4 | 2.3080 | 38.99 | 4 | 157.2 | 3.8 | 57.8 | 18.2 |
| 3 3 −2 | 2.2959 | 39.21 | 4 | 17.6 | 0.0 | 44.5 | 10.7 |
| 0 0 6 | 2.2921 | 39.28 | 2 | 248.1 | 4.6 | 19.1 | 1.0 |
| 3 1 2 | 2.2730 | 39.62 | 4 | 42.1 | 0.3 | 36.5 | 7.0 |
| 3 3 0 | 2.2342 | 40.34 | 4 | 75.3 | 0.8 | 17.4 | 1.6 |
| 0 4 4 | 2.2142 | 40.72 | 4 | 725.0 | 72.5 | 130.9 | 86.3 |
| 1 5 −2 | 2.1724 | 41.54 | 4 | 20.2 | 0.1 | 37.6 | 6.9 |
| 4 0 −2 | 2.1539 | 41.91 | 2 | 734.9 | 34.9 | 204.4 | 100.0 |
| 2 2 −6 | 2.1525 | 41.94 | 4 | 269.5 | 9.4 | 61.5 | 18.1 |
| 2 2 4 | 2.1517 | 41.95 | 4 | 286.8 | 10.6 | 58.9 | 16.6 |
| 0 2 6 | 2.1311 | 42.38 | 4 | 59.8 | 0.5 | 16.6 | 1.3 |
| 2 4 −4 | 2.1281 | 42.44 | 4 | 132.4 | 2.2 | 35.2 | 5.8 |
| 4 0 −3 | 2.1281 | 42.44 | 2 | 294.3 | 5.4 | 27.5 | 1.8 |
| 4 0 −1 | 2.1278 | 42.45 | 2 | 275.5 | 4.8 | 22.6 | 1.2 |
| 2 4 2 | 2.1276 | 42.45 | 4 | 125.3 | 2.0 | 32.1 | 4.8 |
| 3 1 −6 | 2.0599 | 43.92 | 4 | 75.2 | 0.7 | 22.3 | 2.2 |
| 4 0 −4 | 2.0557 | 44.01 | 2 | 134.9 | 1.1 | 33.2 | 2.4 |
| 4 0 −5 | 1.9498 | 46.54 | 2 | 222.8 | 2.5 | 29.5 | 1.7 |
| 4 0 1 | 1.9491 | 46.56 | 2 | 227.6 | 2.6 | 28.7 | 1.6 |
| 1 5 −4 | 1.9435 | 46.70 | 4 | 74.2 | 0.6 | 28.1 | 3.1 |
| 4 2 −4 | 1.9371 | 46.86 | 4 | 42.8 | 0.2 | 33.2 | 4.3 |
| 4 2 0 | 1.9367 | 46.87 | 4 | 47.4 | 0.2 | 26.2 | 2.7 |
| 0 6 0 | 1.9295 | 47.06 | 2 | 6.2 | 0.0 | 35.4 | 2.5 |
| 2 2 −7 | 1.9105 | 47.56 | 4 | 140.4 | 1.9 | 14.4 | 0.8 |
| 2 2 5 | 1.9098 | 47.57 | 4 | 147.4 | 2.1 | 13.7 | 0.7 |
| 3 1 4 | 1.8609 | 48.91 | 4 | 114.1 | 1.2 | 50.0 | 9.2 |
| 0 6 2 | 1.8577 | 48.99 | 4 | 110.2 | 1.1 | 25.4 | 2.4 |
| 4 2 1 | 1.8472 | 49.29 | 4 | 147.6 | 2.0 | 8.9 | 0.3 |
| 4 0 −6 | 1.8257 | 49.91 | 2 | 507.2 | 11.2 | 52.8 | 4.9 |
| 4 0 2 | 1.8249 | 49.94 | 2 | 486.7 | 10.3 | 36.6 | 2.4 |
| 1 3 6 | 1.8135 | 50.27 | 4 | 44.0 | 0.2 | 28.6 | 2.9 |
| 2 4 −6 | 1.8096 | 50.39 | 4 | 248.3 | 5.3 | 78.0 | 21.2 |
| 2 4 4 | 1.8091 | 50.40 | 4 | 253.8 | 5.5 | 75.4 | 19.8 |
| 1 5 4 | 1.8045 | 50.54 | 4 | 123.8 | 1.3 | 41.3 | 5.9 |
| 3 5 −2 | 1.7987 | 50.71 | 4 | 29.3 | 0.1 | 34.1 | 4.0 |
| 0 4 6 | 1.7969 | 50.77 | 4 | 356.0 | 10.6 | 144.1 | 71.5 |
| 2 0 −8 | 1.7878 | 51.04 | 2 | 296.5 | 3.6 | 26.8 | 1.2 |
| 2 0 6 | 1.7872 | 51.06 | 2 | 293.1 | 3.6 | 24.0 | 1.0 |
| 1 1 −8 | 1.7725 | 51.52 | 4 | 116.9 | 1.1 | 20.7 | 1.4 |
| 3 5 0 | 1.7686 | 51.64 | 4 | 60.7 | 0.3 | 34.5 | 4.0 |
| 2 6 −2 | 1.7467 | 52.34 | 4 | 383.4 | 11.5 | 24.2 | 1.9 |
| 2 6 0 | 1.7466 | 52.34 | 4 | 406.9 | 13.0 | 20.6 | 1.4 |
| 4 2 −6 | 1.7411 | 52.52 | 4 | 206.7 | 3.3 | 43.9 | 6.3 |
| 4 2 2 | 1.7405 | 52.54 | 4 | 215.4 | 3.6 | 40.2 | 5.2 |
| 4 4 −2 | 1.7279 | 52.95 | 4 | 512.5 | 20.0 | 5.7 | 0.1 |
| 0 0 8 | 1.7191 | 53.24 | 2 | 365.3 | 5.0 | 19.3 | 0.6 |
| 4 4 −3 | 1.7145 | 53.40 | 4 | 269.1 | 5.4 | 26.3 | 2.2 |
| 4 4 −1 | 1.7143 | 53.40 | 4 | 253.6 | 4.8 | 25.4 | 2.0 |
| 2 2 −8 | 1.7082 | 53.61 | 4 | 495.6 | 18.2 | 36.1 | 4.1 |
| 2 2 6 | 1.7077 | 53.63 | 4 | 467.3 | 16.2 | 34.8 | 3.8 |
| 2 6 −3 | 1.7059 | 53.69 | 4 | 169.3 | 2.1 | 22.1 | 1.5 |
| 2 6 1 | 1.7058 | 53.69 | 4 | 174.0 | 2.2 | 20.7 | 1.4 |
| 5 1 −2 | 1.7010 | 53.85 | 4 | 93.9 | 0.6 | 23.4 | 1.7 |
| 4 0 −7 | 1.6962 | 54.02 | 2 | 271.0 | 2.7 | 29.3 | 1.3 |
| 4 0 3 | 1.6954 | 54.05 | 2 | 263.5 | 2.5 | 24.3 | 0.9 |
| 3 1 −8 | 1.6856 | 54.39 | 4 | 22.2 | 0.0 | 20.7 | 1.3 |
| 0 6 4 | 1.6826 | 54.49 | 4 | 301.9 | 6.5 | 91.0 | 25.4 |
| 4 4 −4 | 1.6759 | 54.73 | 4 | 120.9 | 1.0 | 29.9 | 2.7 |
| 5 1 −4 | 1.6758 | 54.73 | 4 | 95.9 | 0.6 | 41.7 | 5.3 |
| 4 4 0 | 1.6757 | 54.74 | 4 | 70.0 | 0.3 | 27.6 | 2.3 |
| 0 2 8 | 1.6479 | 55.74 | 4 | 447.8 | 13.6 | 83.7 | 20.7 |
| 2 6 −4 | 1.6439 | 55.88 | 4 | 508.0 | 17.4 | 33.7 | 3.4 |
| 2 6 2 | 1.6437 | 55.89 | 4 | 487.2 | 16.0 | 39.9 | 4.7 |
| 3 5 2 | 1.6382 | 56.10 | 4 | 61.4 | 0.3 | 20.4 | 1.2 |
| 5 1 0 | 1.6278 | 56.49 | 4 | 58.5 | 0.2 | 21.8 | 1.4 |
| 4 2 3 | 1.6271 | 56.51 | 4 | 136.3 | 1.2 | 7.5 | 0.2 |
| 4 4 −5 | 1.6170 | 56.90 | 4 | 197.2 | 2.5 | 16.4 | 0.8 |
| 4 4 1 | 1.6167 | 56.91 | 4 | 209.1 | 2.8 | 21.3 | 1.3 |
| 1 1 8 | 1.5752 | 58.55 | 4 | 138.5 | 1.2 | 32.2 | 2.8 |
| 5 3 −2 | 1.5708 | 58.73 | 4 | 100.8 | 0.6 | 32.1 | 2.8 |
| 5 1 −6 | 1.5638 | 59.02 | 4 | 64.7 | 0.2 | 22.1 | 1.3 |
| 1 7 2 | 1.5577 | 59.28 | 4 | 43.9 | 0.1 | 29.5 | 2.3 |
| 4 4 −6 | 1.5441 | 59.85 | 4 | 504.9 | 14.7 | 109.0 | 31.5 |
| 4 4 2 | 1.5437 | 59.87 | 4 | 494.2 | 14.1 | 108.5 | 31.2 |
| 2 4 −8 | 1.5210 | 60.85 | 4 | 295.3 | 4.8 | 17.8 | 0.8 |
| 2 4 6 | 1.5206 | 60.87 | 4 | 281.4 | 4.4 | 18.2 | 0.9 |
| 2 6 −6 | 1.4831 | 62.58 | 4 | 203.1 | 2.2 | 39.0 | 3.8 |
| 2 6 4 | 1.4829 | 62.59 | 4 | 222.6 | 2.6 | 40.6 | 4.1 |
| 0 4 8 | 1.4780 | 62.82 | 4 | 366.7 | 7.0 | 53.5 | 7.1 |
| 4 4 −7 | 1.4634 | 63.52 | 4 | 247.4 | 3.1 | 22.4 | 1.2 |
| 4 4 3 | 1.4629 | 63.55 | 4 | 246.9 | 3.1 | 29.6 | 2.1 |
| 5 3 −6 | 1.4608 | 63.65 | 4 | 71.8 | 0.3 | 44.2 | 4.7 |
| 0 8 0 | 1.4471 | 64.32 | 2 | 689.4 | 11.7 | 196.0 | 45.8 |
| 2 0 −10 | 1.4403 | 64.66 | 2 | 167.3 | 0.7 | 35.2 | 1.5 |
| 4 6 −2 | 1.4372 | 64.82 | 4 | 31.9 | 0.0 | 26.8 | 1.7 |
| 1 1 −10 | 1.4170 | 65.86 | 4 | 40.5 | 0.1 | 24.8 | 1.4 |
| 0 8 2 | 1.4161 | 65.91 | 4 | 114.2 | 0.6 | 23.4 | 1.3 |
| 3 7 0 | 1.4159 | 65.92 | 4 | 60.0 | 0.2 | 27.3 | 1.7 |
| 4 2 5 | 1.4076 | 66.36 | 4 | 178.3 | 1.5 | 21.1 | 1.0 |
| 5 3 −7 | 1.3991 | 66.81 | 4 | 96.5 | 0.4 | 27.6 | 1.7 |
| 5 3 2 | 1.3986 | 66.84 | 4 | 166.8 | 1.3 | 87.9 | 17.4 |
| 2 2 −10 | 1.3977 | 66.89 | 4 | 25.1 | 0.0 | 38.7 | 3.4 |
| 2 2 8 | 1.3973 | 66.91 | 4 | 33.8 | 0.1 | 33.0 | 2.5 |
| 6 2 −3 | 1.3937 | 67.11 | 4 | 177.0 | 1.4 | 14.4 | 0.5 |
| 3 7 −4 | 1.3870 | 67.48 | 4 | 29.5 | 0.0 | 34.2 | 2.6 |
| 6 2 −4 | 1.3866 | 67.49 | 4 | 240.9 | 2.6 | 24.8 | 1.4 |
| 6 2 −2 | 1.3865 | 67.50 | 4 | 269.0 | 3.2 | 27.2 | 1.6 |
| 4 4 −8 | 1.3800 | 67.86 | 4 | 267.1 | 3.1 | 137.3 | 41.7 |
| 4 4 4 | 1.3795 | 67.89 | 4 | 196.2 | 1.7 | 102.3 | 23.1 |
| 0 0 10 | 1.3753 | 68.13 | 2 | 335.7 | 2.5 | 114.9 | 14.5 |
| 3 5 −8 | 1.3723 | 68.30 | 4 | 19.9 | 0.0 | 23.9 | 1.2 |
| 5 5 −4 | 1.3669 | 68.60 | 4 | 38.1 | 0.1 | 27.4 | 1.6 |
| 6 2 −5 | 1.3660 | 68.65 | 4 | 367.9 | 5.8 | 52.6 | 6.0 |
| 6 2 −1 | 1.3658 | 68.67 | 4 | 364.2 | 5.7 | 48.9 | 5.2 |
| 2 8 −2 | 1.3650 | 68.71 | 4 | 111.5 | 0.5 | 29.6 | 1.9 |
| 2 8 0 | 1.3650 | 68.71 | 4 | 116.1 | 0.6 | 29.9 | 1.9 |
| 1 7 −6 | 1.3621 | 68.88 | 4 | 70.6 | 0.2 | 38.8 | 3.3 |
| 3 7 2 | 1.3463 | 69.80 | 4 | 51.5 | 0.1 | 40.8 | 3.5 |
| 4 0 −10 | 1.3439 | 69.95 | 2 | 271.6 | 1.5 | 15.8 | 0.3 |
| 4 0 6 | 1.3433 | 69.98 | 2 | 266.9 | 1.5 | 18.5 | 0.4 |

### Limits

As a test, six supercells were drawn from the harmonic phonons' own distribution of displacements, with zero-point motion. This is the rms force that the harmonic constants miss in them, as a share of the whole, at the first of 100, 300 and 600 K where it passes 40%. The test's supercell is smaller than the phonons', and has harmonic constants of its own. A large share need not shift an element's mean frequency much.

| T (K) | All atoms of S2 | O | Sn | Ba | W |
| --- | --- | --- | --- | --- | --- |
| 600 | 34% | 36% | 31% | 42% | 28% |

Texture, absorption, anomalous scattering and diffuse scattering are left out. With the force constants interpolated between the supercell's own wave vectors, S2 has imaginary modes down to 0.58i THz, which are left out of any sum that meets them. At q = (−1/6, 0, 1/6) in the conventional cell's reciprocal axes, interpolation gives 0.58i THz, and a supercell that holds that wave vector gives 0.45 THz. So that mode is an artefact of the interpolation. False softness tends to overstate the atoms' thermal motion, and makes other values that hang on the lowest modes less sure. For Ba in S2 42% of the rms force isn't harmonic at 600 K, so that element's motion is rough from there. No separate long-range electric term is added to the phonons, so the splitting of longitudinal from transverse optical modes is missing at Γ and rough near it.

## Local structure and the atoms' vibrations of polymorph S2

The phonons here are calculated in the learned interatomic potential that was used for the structure search.

Total scattering and X-ray absorption fine structure see distances between atoms, blurred by vibration. Neighbours tend to move together, so the blur is less than their separate motions would give. For two atoms joined by the unit vector d, the mean square relative displacement is σ² = d·U₁·d + d·U₂·d − 2⟨(d·u₁)(d·u₂)⟩, where U is an atom's own mean square displacement and the last term is summed over all the phonons with their phases.

### Polymorph S2

The phonons are the learned potential's, from a supercell of 3124 atoms and a mesh of 10×10×4 wave vectors. Distances are those of its static structure, with no thermal expansion.

#### Near contacts

Each row is a set of contacts that symmetry makes equal, in the first shell of its two elements. Two elements are listed if their shortest distance is within 1.25 times the larger of their nearest-neighbour distances. A shell ends at the widest gap in their distances that begins within 1.35 times the shortest. σ² is in Å². The last column is the share of the two atoms' separate motion at 300 K that their moving together removes.

| Pair | Length (Å) | In the primitive cell | σ² at 20 K | σ² at 100 K | σ² at 200 K | σ² at 300 K | σ² at 450 K | σ² at 600 K | Correlation |
| --- | --- | --- | --- | --- | --- | --- | --- | --- | --- |
| Sn–O | 2.060 | 1 | 0.0024 | 0.0026 | 0.0032 | 0.0039 | 0.0052 | 0.0066 | 69% |
| Sn–O | 2.075 | 2 | 0.0025 | 0.0027 | 0.0031 | 0.0038 | 0.0050 | 0.0063 | 69% |
| Sn–O | 2.085 | 2 | 0.0025 | 0.0027 | 0.0032 | 0.0040 | 0.0053 | 0.0067 | 65% |
| Sn–O | 2.109 | 1 | 0.0028 | 0.0031 | 0.0040 | 0.0051 | 0.0070 | 0.0090 | 66% |
| Ba–O | 2.602 | 2 | 0.0036 | 0.0040 | 0.0054 | 0.0071 | 0.0099 | 0.0129 | 56% |
| Ba–O | 2.662 | 2 | 0.0039 | 0.0046 | 0.0065 | 0.0087 | 0.0123 | 0.0161 | 52% |
| Ba–O | 2.673 | 2 | 0.0040 | 0.0046 | 0.0064 | 0.0086 | 0.0122 | 0.0159 | 53% |
| Ba–O | 2.681 | 2 | 0.0041 | 0.0051 | 0.0074 | 0.0102 | 0.0145 | 0.0190 | 51% |
| Ba–O | 2.682 | 2 | 0.0046 | 0.0058 | 0.0086 | 0.0120 | 0.0172 | 0.0226 | 52% |
| Ba–O | 2.693 | 1 | 0.0042 | 0.0049 | 0.0069 | 0.0094 | 0.0133 | 0.0174 | 50% |
| Ba–O | 2.720 | 2 | 0.0043 | 0.0051 | 0.0072 | 0.0097 | 0.0139 | 0.0181 | 46% |
| Ba–O | 2.720 | 2 | 0.0045 | 0.0054 | 0.0078 | 0.0107 | 0.0152 | 0.0200 | 45% |
| Ba–O | 2.733 | 2 | 0.0044 | 0.0053 | 0.0077 | 0.0105 | 0.0150 | 0.0196 | 36% |
| Ba–O | 2.751 | 2 | 0.0047 | 0.0058 | 0.0086 | 0.0119 | 0.0171 | 0.0224 | 37% |
| Ba–O | 2.753 | 2 | 0.0045 | 0.0054 | 0.0078 | 0.0107 | 0.0153 | 0.0201 | 41% |
| Ba–O | 2.753 | 2 | 0.0046 | 0.0058 | 0.0086 | 0.0119 | 0.0171 | 0.0224 | 36% |
| Ba–O | 2.753 | 2 | 0.0046 | 0.0058 | 0.0086 | 0.0118 | 0.0170 | 0.0223 | 36% |
| Ba–O | 2.766 | 2 | 0.0044 | 0.0053 | 0.0076 | 0.0103 | 0.0147 | 0.0193 | 43% |
| Ba–O | 2.771 | 2 | 0.0050 | 0.0063 | 0.0095 | 0.0131 | 0.0190 | 0.0249 | 42% |
| Ba–O | 2.778 | 2 | 0.0047 | 0.0058 | 0.0085 | 0.0117 | 0.0169 | 0.0221 | 42% |
| Ba–O | 2.799 | 2 | 0.0053 | 0.0068 | 0.0104 | 0.0145 | 0.0210 | 0.0277 | 36% |
| Ba–O | 2.800 | 2 | 0.0054 | 0.0070 | 0.0109 | 0.0152 | 0.0221 | 0.0291 | 38% |
| Ba–O | 2.807 | 1 | 0.0051 | 0.0062 | 0.0092 | 0.0128 | 0.0184 | 0.0242 | 37% |
| Ba–O | 2.821 | 2 | 0.0050 | 0.0063 | 0.0094 | 0.0131 | 0.0189 | 0.0249 | 36% |
| Ba–O | 2.836 | 1 | 0.0048 | 0.0062 | 0.0094 | 0.0131 | 0.0189 | 0.0249 | 31% |
| Ba–O | 2.841 | 2 | 0.0049 | 0.0061 | 0.0091 | 0.0126 | 0.0181 | 0.0238 | 36% |
| Ba–O | 2.845 | 1 | 0.0050 | 0.0062 | 0.0093 | 0.0130 | 0.0187 | 0.0246 | 32% |
| Ba–O | 2.874 | 2 | 0.0057 | 0.0077 | 0.0122 | 0.0172 | 0.0251 | 0.0331 | 22% |
| Ba–O | 2.899 | 2 | 0.0065 | 0.0104 | 0.0176 | 0.0253 | 0.0372 | 0.0492 | 10% |
| Ba–O | 2.938 | 2 | 0.0066 | 0.0103 | 0.0173 | 0.0249 | 0.0367 | 0.0485 | 10% |
| Ba–O | 2.948 | 2 | 0.0062 | 0.0087 | 0.0141 | 0.0201 | 0.0294 | 0.0388 | 17% |
| Ba–O | 2.960 | 2 | 0.0072 | 0.0114 | 0.0194 | 0.0279 | 0.0412 | 0.0545 | 20% |
| Ba–O | 2.962 | 2 | 0.0055 | 0.0075 | 0.0118 | 0.0167 | 0.0243 | 0.0321 | 28% |
| Ba–O | 2.966 | 2 | 0.0061 | 0.0089 | 0.0146 | 0.0208 | 0.0304 | 0.0402 | 12% |
| Ba–O | 2.971 | 2 | 0.0068 | 0.0100 | 0.0166 | 0.0237 | 0.0348 | 0.0461 | 15% |
| Ba–O | 2.975 | 2 | 0.0056 | 0.0078 | 0.0123 | 0.0174 | 0.0253 | 0.0334 | 25% |
| Ba–O | 2.983 | 2 | 0.0061 | 0.0087 | 0.0141 | 0.0201 | 0.0294 | 0.0389 | 15% |
| Ba–O | 2.993 | 2 | 0.0066 | 0.0097 | 0.0159 | 0.0228 | 0.0335 | 0.0443 | 21% |
| Ba–O | 3.000 | 2 | 0.0069 | 0.0101 | 0.0167 | 0.0240 | 0.0352 | 0.0466 | 22% |
| Ba–O | 3.036 | 2 | 0.0080 | 0.0154 | 0.0275 | 0.0402 | 0.0596 | 0.0791 | −13% |
| Ba–O | 3.049 | 2 | 0.0055 | 0.0075 | 0.0118 | 0.0167 | 0.0242 | 0.0320 | 18% |
| Ba–O | 3.052 | 2 | 0.0072 | 0.0118 | 0.0201 | 0.0291 | 0.0429 | 0.0569 | 0% |
| Ba–O | 3.100 | 2 | 0.0071 | 0.0109 | 0.0184 | 0.0265 | 0.0390 | 0.0517 | 1% |
| Ba–O | 3.112 | 2 | 0.0081 | 0.0137 | 0.0239 | 0.0347 | 0.0513 | 0.0681 | −7% |
| Ba–O | 3.140 | 2 | 0.0056 | 0.0082 | 0.0133 | 0.0189 | 0.0277 | 0.0365 | 9% |
| Ba–O | 3.149 | 2 | 0.0064 | 0.0098 | 0.0164 | 0.0235 | 0.0346 | 0.0457 | 4% |
| Ba–O | 3.223 | 2 | 0.0068 | 0.0112 | 0.0192 | 0.0277 | 0.0408 | 0.0541 | −7% |
| Ba–O | 3.325 | 2 | 0.0069 | 0.0115 | 0.0196 | 0.0283 | 0.0418 | 0.0553 | −3% |
| Ba–O | 3.353 | 2 | 0.0056 | 0.0082 | 0.0133 | 0.0190 | 0.0277 | 0.0366 | 10% |
| Ba–O | 3.432 | 2 | 0.0088 | 0.0165 | 0.0294 | 0.0430 | 0.0637 | 0.0846 | −14% |
| Ba–O | 3.437 | 2 | 0.0071 | 0.0117 | 0.0202 | 0.0293 | 0.0432 | 0.0572 | −1% |
| W–O | 1.800 | 2 | 0.0015 | 0.0015 | 0.0015 | 0.0016 | 0.0019 | 0.0022 | 85% |
| W–O | 1.800 | 2 | 0.0015 | 0.0015 | 0.0015 | 0.0016 | 0.0019 | 0.0022 | 89% |
| W–O | 1.802 | 2 | 0.0015 | 0.0015 | 0.0015 | 0.0016 | 0.0019 | 0.0022 | 85% |
| W–O | 1.802 | 2 | 0.0015 | 0.0015 | 0.0016 | 0.0017 | 0.0019 | 0.0022 | 90% |
| W–O | 1.805 | 2 | 0.0015 | 0.0015 | 0.0015 | 0.0016 | 0.0019 | 0.0022 | 83% |
| W–O | 1.811 | 2 | 0.0015 | 0.0015 | 0.0016 | 0.0017 | 0.0020 | 0.0023 | 84% |
| W–O | 1.813 | 2 | 0.0015 | 0.0016 | 0.0016 | 0.0017 | 0.0020 | 0.0023 | 85% |
| W–O | 1.816 | 2 | 0.0015 | 0.0016 | 0.0016 | 0.0017 | 0.0020 | 0.0024 | 85% |
| W–O | 1.831 | 1 | 0.0016 | 0.0016 | 0.0017 | 0.0018 | 0.0022 | 0.0026 | 84% |
| W–O | 1.853 | 1 | 0.0018 | 0.0018 | 0.0019 | 0.0021 | 0.0025 | 0.0030 | 82% |
| W–O | 1.920 | 2 | 0.0019 | 0.0020 | 0.0023 | 0.0027 | 0.0034 | 0.0042 | 72% |
| W–O | 1.926 | 2 | 0.0019 | 0.0020 | 0.0023 | 0.0027 | 0.0034 | 0.0042 | 75% |
| W–O | 1.955 | 1 | 0.0021 | 0.0022 | 0.0024 | 0.0028 | 0.0036 | 0.0044 | 73% |
| W–O | 1.971 | 1 | 0.0021 | 0.0022 | 0.0025 | 0.0029 | 0.0038 | 0.0047 | 72% |
| W–O | 2.029 | 2 | 0.0024 | 0.0026 | 0.0032 | 0.0039 | 0.0052 | 0.0066 | 69% |
| W–O | 2.062 | 2 | 0.0026 | 0.0028 | 0.0034 | 0.0042 | 0.0057 | 0.0073 | 64% |
| W–O | 2.097 | 2 | 0.0024 | 0.0028 | 0.0037 | 0.0048 | 0.0065 | 0.0084 | 52% |
| W–O | 2.101 | 2 | 0.0025 | 0.0029 | 0.0039 | 0.0050 | 0.0068 | 0.0088 | 53% |

Where a shell is narrow, a measurement sees its thermal σ² and the static variance of its lengths added together. By kind, and split at any gap of over 0.2 Å, these are:

| Pair | Contacts in the primitive cell | Mean length (Å) | Static variance (Å²) | Thermal σ² at 20 K (Å²) | At 300 K | Range of lengths (Å) | Range of σ² at 300 K |
| --- | --- | --- | --- | --- | --- | --- | --- |
| Sn–O | 6 | 2.082 | 0.0002 | 0.0026 | 0.0041 | 2.060 to 2.109 | 0.0038 to 0.0051 |
| Ba–O | 90 | 2.923 | 0.0431 | 0.0057 | 0.0186 | 2.602 to 3.437 | 0.0071 to 0.0430 |
| W–O | 32 | 1.899 | 0.0126 | 0.0018 | 0.0026 | 1.800 to 2.101 | 0.0016 to 0.0050 |

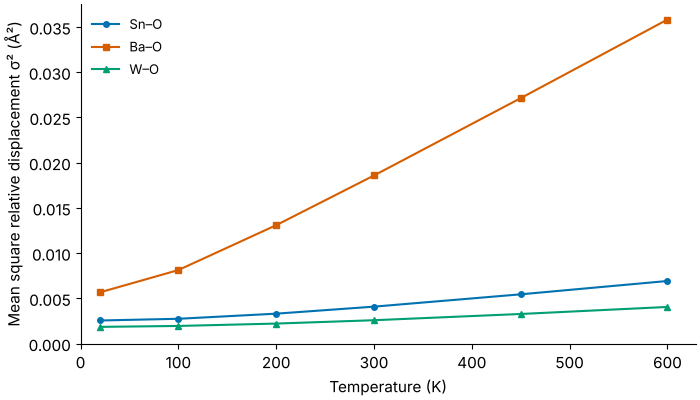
The mean σ² of each kind of near contact in S2. A stiff bond has a small value that rises slowly.

#### Pair distribution

Every pair within 13.5 Å adds a Gaussian of variance σ² at its distance. With ρᵢⱼ(r) the pairs of two elements per Å and per atom, each counted from both of its atoms, ρ the atoms per Å³ and w an element's weight, G(r) = Σ wᵢ·wⱼ·ρᵢⱼ(r)/(⟨w⟩²·r) − 4πr·ρ. Here ρ = 1/15.203. For X-rays w is taken as the atomic number, and for neutrons it is the natural element's scattering length in pymatgen's table. At 300 K, in 1/Å²:

| r (Å) | X-rays | neutrons |
| --- | --- | --- |
| 1.20 | −0.99 | −0.99 |
| 1.30 | −1.07 | −1.07 |
| 1.40 | −1.16 | −1.16 |
| 1.50 | −1.24 | −1.24 |
| 1.60 | −1.32 | −1.32 |
| 1.70 | −1.29 | −1.27 |
| 1.80 | 1.78 | 2.36 |
| 1.90 | −0.50 | −0.30 |
| 2.00 | −0.58 | −0.18 |
| 2.10 | −0.66 | −0.05 |
| 2.20 | −1.57 | −1.45 |
| 2.30 | −1.82 | −1.81 |
| 2.40 | −1.79 | −1.70 |
| 2.50 | −1.62 | −0.83 |
| 2.60 | −1.05 | 1.69 |
| 2.70 | −0.41 | 4.12 |
| 2.80 | −0.39 | 4.29 |
| 2.90 | −0.90 | 2.37 |
| 3.00 | −1.38 | 0.56 |
| 3.10 | −1.77 | −0.61 |
| 3.20 | −2.10 | −1.25 |
| 3.30 | −2.18 | −1.46 |
| 3.40 | −0.88 | −1.37 |
| 3.50 | 3.51 | −0.80 |
| 3.60 | 7.32 | −0.10 |
| 3.70 | 5.58 | −0.12 |
| 3.80 | 1.88 | −0.60 |
| 3.90 | 0.97 | −0.69 |
| 4.00 | 2.23 | −0.57 |
| 4.10 | 0.69 | −0.69 |
| 4.20 | 0.18 | −0.63 |
| 4.30 | 0.15 | −0.40 |
| 4.40 | −0.53 | −0.19 |
| 4.50 | −0.83 | 0.03 |
| 4.60 | −0.82 | 0.04 |
| 4.70 | −0.73 | 0.03 |
| 4.80 | −0.64 | 0.37 |
| 4.90 | −0.82 | 0.85 |
| 5.00 | −1.01 | 1.21 |
| 5.10 | −0.73 | 1.45 |
| 5.20 | −0.27 | 1.31 |
| 5.30 | −0.43 | 0.67 |
| 5.40 | −1.31 | 0.14 |
| 5.50 | −1.06 | 0.00 |
| 5.60 | −0.09 | 0.01 |
| 5.70 | 0.38 | 0.17 |
| 5.80 | 0.82 | 0.26 |
| 5.90 | 0.06 | −0.31 |
| 6.00 | −0.68 | −0.89 |
| 6.10 | −0.98 | −1.01 |
| 6.20 | −1.76 | −0.98 |
| 6.30 | −2.40 | −1.04 |
| 6.40 | −2.84 | −1.16 |
| 6.50 | −3.10 | −1.32 |
| 6.60 | −2.48 | −1.35 |
| 6.70 | −0.51 | −1.03 |
| 6.80 | 2.07 | −0.60 |
| 6.90 | 4.23 | −0.09 |
| 7.00 | 5.47 | 0.83 |
| 7.10 | 7.03 | 2.13 |
| 7.20 | 5.98 | 2.50 |
| 7.30 | 1.67 | 1.78 |
| 7.40 | −0.90 | 1.43 |
| 7.50 | −1.72 | 1.51 |
| 7.60 | −1.80 | 1.31 |
| 7.70 | −1.61 | 0.70 |
| 7.80 | −1.06 | −0.10 |
| 7.90 | −0.87 | −0.97 |
| 8.00 | −1.61 | −1.59 |

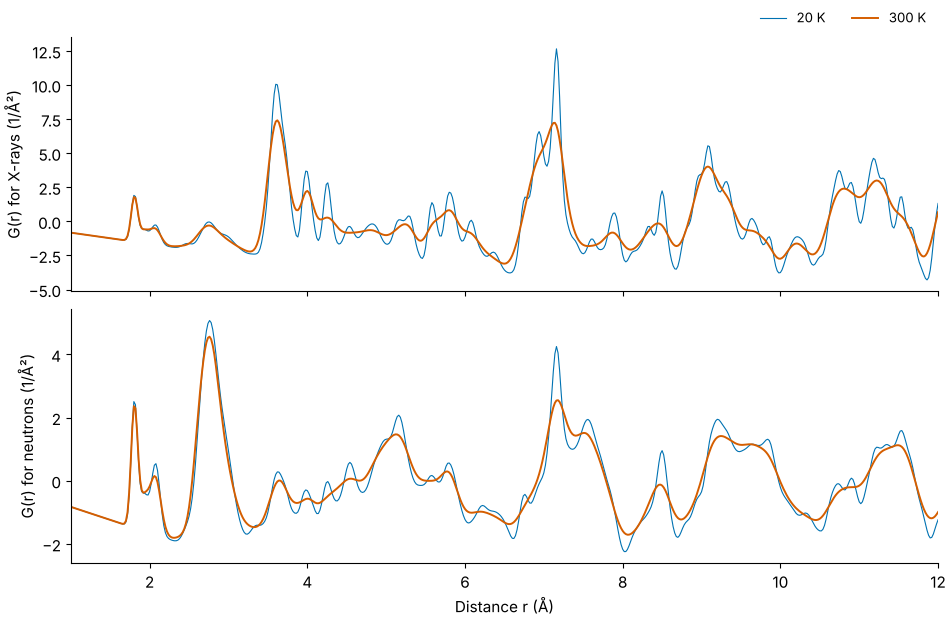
The reduced pair distribution function of S2 at 20 and 300 K, weighted for X-rays and for neutrons. The peaks' widths come from harmonic vibration alone, with no instrument's blur.

#### Kinetic energies and isotopes

An atom's kinetic energy K is half of its share of every mode's energy, and its mean force constant is its mass times its mean square angular frequency. K exceeds the classical 3kT/2 by an amount that, when hot, goes as the force constant over the mass, so among one element's sites the stiffest draws the heavy isotopes most. Modes too soft to count elsewhere are given their classical energy here. For a nominal isotope one unit heavier than the element's mean mass m, whether or not it has one, ln β = (K/kT − 3/2)/(m + 1), to first order in the mass. For the first site below at 300 K that is (56.370/25.852 − 1.5)/(16.00 + 1) = 40.03×10⁻³. Between two phases at equilibrium the difference of their 1000 ln β is the vibrational part of the fractionation, per thousand. In the heaviest elements the nucleus's size matters more.

| Element | Atoms | Nearest neighbour (Å) | K at 20 K (meV) | K at 300 K | K at 600 K | Force constant (N/m) | 1000 ln β at 300 K | At 600 K |
| --- | --- | --- | --- | --- | --- | --- | --- | --- |
| O | 2 | 1.802 | 43.726 | 56.370 | 87.398 | 261 | 40.03 | 11.20 |
| O | 1 | 1.955 | 36.124 | 51.338 | 84.382 | 179 | 28.58 | 7.77 |
| O | 1 | 1.853 | 39.311 | 53.319 | 85.537 | 210 | 33.09 | 9.08 |
| O | 2 | 1.805 | 41.699 | 55.698 | 87.073 | 253 | 38.50 | 10.83 |
| O | 2 | 1.813 | 41.375 | 55.138 | 86.686 | 242 | 37.23 | 10.39 |
| O | 2 | 1.920 | 39.636 | 54.006 | 86.004 | 224 | 34.65 | 9.61 |
| O | 2 | 2.062 | 33.844 | 49.816 | 83.486 | 155 | 25.12 | 6.75 |
| O | 2 | 1.802 | 41.967 | 55.641 | 87.018 | 252 | 38.37 | 10.77 |
| O | 2 | 1.800 | 43.798 | 56.472 | 87.468 | 263 | 40.26 | 11.28 |
| O | 1 | 1.831 | 38.852 | 53.541 | 85.738 | 216 | 33.59 | 9.31 |
| O | 1 | 1.971 | 36.937 | 52.025 | 84.810 | 191 | 30.14 | 8.25 |
| O | 2 | 1.811 | 41.343 | 55.361 | 86.862 | 247 | 37.74 | 10.59 |
| O | 2 | 1.816 | 41.977 | 55.441 | 86.840 | 246 | 37.92 | 10.56 |
| O | 2 | 1.926 | 39.942 | 54.025 | 85.986 | 223 | 34.69 | 9.59 |
| O | 2 | 2.029 | 33.843 | 50.039 | 83.636 | 159 | 25.62 | 6.92 |
| O | 2 | 1.800 | 42.437 | 55.870 | 87.146 | 255 | 38.89 | 10.91 |
| Sn | 1 | 2.075 | 14.244 | 41.009 | 78.707 | 219 | 0.72 | 0.19 |
| Sn | 1 | 2.060 | 14.702 | 41.071 | 78.737 | 225 | 0.74 | 0.19 |
| Ba | 2 | 2.673 | 9.028 | 39.617 | 77.981 | 93 | 0.23 | 0.06 |
| Ba | 1 | 2.602 | 9.831 | 39.795 | 78.072 | 113 | 0.28 | 0.07 |
| Ba | 1 | 2.733 | 9.776 | 39.728 | 78.037 | 105 | 0.27 | 0.07 |
| Ba | 2 | 2.720 | 9.127 | 39.616 | 77.980 | 93 | 0.23 | 0.06 |
| Ba | 1 | 2.662 | 10.141 | 39.827 | 78.088 | 116 | 0.29 | 0.07 |
| Ba | 1 | 2.682 | 9.814 | 39.782 | 78.065 | 111 | 0.28 | 0.07 |
| W | 2 | 1.802 | 18.174 | 43.577 | 80.174 | 791 | 1.00 | 0.27 |
| W | 1 | 1.800 | 18.493 | 43.447 | 80.084 | 761 | 0.98 | 0.26 |
| W | 2 | 1.800 | 18.241 | 43.573 | 80.167 | 788 | 1.00 | 0.27 |
| W | 1 | 1.802 | 18.475 | 43.494 | 80.115 | 771 | 0.99 | 0.27 |

### Limits

As a test, six supercells were drawn from the harmonic phonons' own distribution of displacements, with zero-point motion. This is the rms force that the harmonic constants miss in them, as a share of the whole, at the first of 100, 300 and 600 K where it passes 40%. The test's supercell is smaller than the phonons', and has harmonic constants of its own. A large share need not shift an element's mean frequency much.

| T (K) | All atoms of S2 | O | Sn | Ba | W |
| --- | --- | --- | --- | --- | --- |
| 600 | 34% | 36% | 31% | 42% | 28% |

The motion is harmonic, so the peaks are symmetric. These values have no error bar of their own. With the force constants interpolated between the supercell's own wave vectors, S2 has imaginary modes down to 0.58i THz, which are left out of any sum that meets them. At q = (−1/6, 0, 1/6) in the conventional cell's reciprocal axes, interpolation gives 0.58i THz, and a supercell that holds that wave vector gives 0.45 THz. So that mode is an artefact of the interpolation. False softness tends to overstate the atoms' thermal motion, and makes other values that hang on the lowest modes less sure. For Ba in S2 42% of the rms force isn't harmonic at 600 K, so that element's motion is rough from there. No separate long-range electric term is added to the phonons, so the splitting of longitudinal from transverse optical modes is missing at Γ and rough near it.

## Optical properties of Ba4SnW3O14 in polymorph S2

It is one ordered structure, in space group Cm.

#### Set-up

The cell has 44 atoms, and these vectors in Å, which fix the axes x, y and z and all fractional coordinates: a₁ = (4.2580, -5.7778, -0.0024); a₂ = (4.2580, 5.7778, -0.0024); a₃ = (-4.2239, 0.0000, 13.6895). The ground state is that of r²SCAN+rVV10 in VASP, at 600 eV on a 3×3×2 mesh, with 360 valence electrons.

```
       N       E                     dE             d eps       ncg     rms          rms(c)
DAV:   1    -0.869915821378E+03   -0.86992E+03   -0.16578E+01  6552   0.235E+01    0.912E+01
DAV:   2    -0.869534674708E+03    0.38115E+00   -0.16137E+00  6984   0.119E+01    0.592E+01
DAV:   3    -0.869594594417E+03   -0.59920E-01   -0.63984E-01  6544   0.522E+00    0.572E+00
DAV:   4    -0.869543275866E+03    0.51319E-01   -0.15132E-01  6840   0.241E+00    0.187E+00
DAV:   5    -0.869542901917E+03    0.37395E-03   -0.27675E-02  7040   0.113E+00    0.592E-01
DAV:   6    -0.869542334314E+03    0.56760E-03   -0.52774E-03  6808   0.508E-01    0.274E-01
DAV:   7    -0.869542320943E+03    0.13371E-04   -0.19391E-03  6888   0.283E-01    0.182E-01
DAV:   8    -0.869542292043E+03    0.28901E-04   -0.34555E-04  5616   0.136E-01    0.426E-02
DAV:   9    -0.869542282401E+03    0.96417E-05   -0.74598E-05  4304   0.702E-02
   1 F= -.86954228E+03 E0= -.86954228E+03  d E =-.144839E-16
```

Its density was then held while many empty bands were found on other meshes. ε₂ is the sum of the squared dipoles of all the vertical transitions at each energy, integrated by tetrahedra, and ε₁ follows from it by the Kramers–Kronig relation. This treats electrons and holes as independent, so it has no excitons, no local fields and no transitions that need a phonon. These are the optical run's main settings.

```
ENCUT = 600
NBANDS = 375
ISMEAR = -5
SIGMA = 0.03
METAGGA = R2SCAN
LUSE_VDW = True
BPARAM = 11.95
CPARAM = 0.0093
ICHARG = 11
LOPTICS = True
OMEGAMAX = 120
NEDOS = 12001
CSHIFT = 1e-06
```

#### Convergence

On the 3×3×1 mesh VASP's real part begins with the static tensor:

```
  frequency dependent      REAL DIELECTRIC FUNCTION (independent particle, no local field effects) density-density
     E(ev)        X           Y           Z          XY          YZ          ZX
    0.000000    4.594635    5.066476    4.600731   -0.000000    0.000000   -0.013254
```

On the 4×4×2 mesh VASP's real part begins with the static tensor:

```
  frequency dependent      REAL DIELECTRIC FUNCTION (independent particle, no local field effects) density-density
     E(ev)        X           Y           Z          XY          YZ          ZX
    0.000000    4.557925    4.992904    4.537892   -0.000000    0.000000   -0.007683
```

| Mesh | Distinct points | Bands | Complete to (eV) | Least direct gap (eV) | ε₁(0) along x | Along y | Along z | Mean |
| --- | --- | --- | --- | --- | --- | --- | --- | --- |
| 3×3×1 | 4 | 376 | 18.73 | 3.014 | 4.595 | 5.066 | 4.601 | 4.754 |
| 4×4×2 | 14 | 384 | 19.27 | 3.014 | 4.558 | 4.993 | 4.538 | 4.696 |

A run is complete up to its top band's lowest level, measured from the valence top. VASP rounds the number of bands up to suit its processors, so two meshes can have unlike numbers. The finer mesh is the one used from here on. As a check, the static limit was also summed directly from the dipoles at the mesh's points, as ε = 1 + (8π e²/V) Σ w r²/ΔE, where r² is the squared dipole as a mean over x, y and z, with e² = 14.400 eV Å, V = 673.45 Å³ and w each point's weight with its spins. That gives 4.696, against 4.696 from VASP. Up to 16 eV, where both runs are complete, this sum is 4.228 on the coarser mesh and 4.225 on the finer. The table shows how this sum and the oscillator strengths build up with the transitions' energy.

| Up to (eV) | ε₁(0) so far | Electrons' worth of strength |
| --- | --- | --- |
| 4 | 1.235 | 1.51 |
| 5 | 1.653 | 5.91 |
| 6 | 2.460 | 17.78 |
| 7 | 2.780 | 24.24 |
| 8 | 2.998 | 30.23 |
| 9 | 3.277 | 40.12 |
| 10 | 3.557 | 52.48 |
| 11 | 3.778 | 64.26 |
| 12 | 3.932 | 74.20 |
| 14 | 4.128 | 90.02 |
| 16 | 4.225 | 100.63 |
| 18 | 4.339 | 117.02 |
| 20 | 4.539 | 152.35 |
| 22 | 4.618 | 168.90 |
| 24 | 4.646 | 176.26 |
| 26 | 4.656 | 179.21 |
| 28 | 4.663 | 181.48 |
| 30 | 4.667 | 183.09 |
| all | 4.696 | 211.24 |

A complete set of bands would give about the cell's 360 electrons, so 149 are missing, all in transitions above 19.27 eV. One electron's strength at the energy ΔE adds (4π e² ħ²/mV)/ΔE² = 2.05 eV²/ΔE² to the static permittivity. So the permittivity here is too low, by at most 149 × 2.05/19.27² = 0.82, and by less as far as those transitions lie higher.

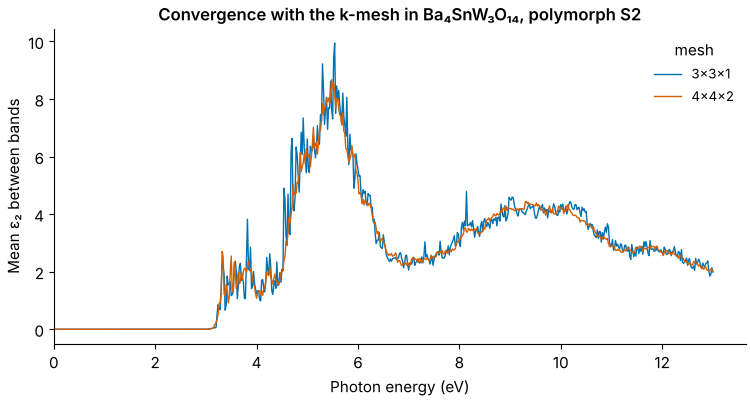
The mean ε₂ of transitions between bands on each k-mesh, as calculated, with no shift and no further smoothing.

#### The gap

The band edges were sought on the finer mesh and in a further run at the held density, at Γ and at the band edges' own points. These are VASP's levels in eV round the gap, where the edges and the least direct gap lie.

```
 k-point     1 :       0.0000    0.0000    0.0000
  band No.  band energies     occupation
    179       4.2189      2.00000
    180       4.5000      2.00000
    181       7.5135      0.00000
    182       7.7087      0.00000
```

So r²SCAN+rVV10 has the valence top at Γ and the conduction bottom at Γ, and its gap is 7.5135 − 4.5000 = 3.013 eV. The least direct gap is 3.014 eV, at Γ.

A semilocal functional tends to make gaps too narrow, so the levels were calculated again in the hybrid HSE06. A gap needs fewer k-points than a spectrum does. It was run at 500 eV on a 2×2×1 mesh, with the band edges' own points added at no weight where the mesh lacks them. r²SCAN was run first with the same settings and no rVV10, to give the starting orbitals and a gap to compare with.

```
 k-point     1 :       0.0000    0.0000    0.0000
  band No.  band energies     occupation
    179       4.2456      2.00000
    180       4.5227      2.00000
    181       7.5420      0.00000
    182       7.7358      0.00000
```

Its gap is 7.5420 − 4.5227 = 3.019 eV, and its least direct gap among these few points 3.019 eV. The hybrid then took these settings and cycles.

```
ENCUT = 500
NBANDS = 208
GGA = PE
LHFCALC = True
HFSCREEN = 0.20787
PRECFOCK = Fast
```

```
       N       E                     dE             d eps       ncg     rms          rms(c)
DAV:   1    -0.446717276680E+03   -0.44672E+03   -0.12199E+01  1840   0.138E+01    0.133E+02
DAV:   2    -0.446786752269E+03   -0.69476E-01   -0.82136E-01  2432   0.492E+00    0.145E+02
DAV:   3    -0.446742589415E+03    0.44163E-01   -0.95005E-02  2208   0.131E+00    0.120E+02
DAV:   4    -0.446734470263E+03    0.81192E-02   -0.35164E-02  2320   0.684E-01    0.935E+01
DAV:   5    -0.446732543821E+03    0.19264E-02   -0.84365E-03  1904   0.392E-01    0.702E+01
DAV:   6    -0.446731651678E+03    0.89214E-03   -0.17314E-03   944   0.271E-01    0.527E+01
DAV:   7    -0.446731436969E+03    0.21471E-03   -0.18737E-03  1024   0.313E-01
   1 F= -.44673144E+03 E0= -.44673144E+03  d E =-.726282E-30
```

These are its levels at every point that was run.

```
 k-point     1 :       0.0000    0.0000    0.0000
  band No.  band energies     occupation
    179       3.8149      2.00000
    180       4.1046      2.00000
    181       7.8237      0.00000
    182       8.0218      0.00000
 k-point     2 :       0.5000    0.0000    0.0000
  band No.  band energies     occupation
    179       3.9567      2.00000
    180       4.0581      2.00000
    181       8.0745      0.00000
    182       8.1539      0.00000
 k-point     3 :       0.5000    0.5000    0.0000
  band No.  band energies     occupation
    179       4.0090      2.00000
    180       4.0715      2.00000
    181       8.0104      0.00000
    182       8.0700      0.00000
```

The valence top lies at Γ and the conduction bottom at Γ, so the gap is 7.8237 − 4.1046 = 3.719 eV. Among these points the least direct gap is 3.719 eV, at Γ. At the same settings the hybrid thus changes the gap by +0.700 eV. Those settings, with no rVV10, a lower cutoff and fewer points, take the gap from r²SCAN+rVV10's 3.013 to 3.019 eV, which no error bar here covers. Against the gap of the spectrum's own bands, HSE06's lies 3.7191 − 3.0135 = 0.7056 eV higher. Moving all their empty levels up by that puts their least direct gap at 3.014 + 0.706 = 3.72 eV.

For an error bar both were run again on a 1×1×1 mesh. First r²SCAN, then HSE06:

```
 k-point     1 :       0.0000    0.0000    0.0000
  band No.  band energies     occupation
    179       4.2529      2.00000
    180       4.5311      2.00000
    181       7.5305      0.00000
    182       7.7259      0.00000
```

```
 k-point     1 :       0.0000    0.0000    0.0000
  band No.  band energies     occupation
    179       3.7663      2.00000
    180       4.0598      2.00000
    181       7.8371      0.00000
    182       8.0380      0.00000
```

Here the gaps are 7.5305 − 4.5311 = 2.999 eV and 7.8371 − 4.0598 = 3.777 eV, so the hybrid's change is +0.778 eV. HSE06's gaps on the two meshes differ by |3.7191 − 3.7773| = 0.0582 eV.

Heavy atoms' orbitals make up part of the band edges, so r²SCAN was also run with spinors and spin–orbit coupling, self-consistently on a 2×2×1 mesh with the band edges' own points added. Without the coupling it gave edges that are already printed above. These are the edges with it, where each level holds one electron.

```
 k-point     1 :       0.0000    0.0000    0.0000
  band No.  band energies     occupation
    357       4.2446      1.00000
    358       4.2446      1.00000
    359       4.5229      1.00000
    360       4.5229      1.00000
    361       7.4642      0.00000
    362       7.4642      0.00000
    363       7.6487      0.00000
    364       7.6487      0.00000
```

The gap goes from 7.5420 − 4.5227 = 3.019 eV to 7.4642 − 4.5229 = 2.941 eV, a change of -0.078 eV. Added to HSE06's gap, that gives 3.64 eV. The spectrum below leaves the coupling out.

#### Which transitions are allowed

A transition's oscillator strength along an axis is f = ΔE |r|² / (ħ²/2m), with r the dipole between its two states, read from VASP's file WAVEDER. It is added up over degenerate levels, for one spin. ħ²/2m is 3.810 eV Å². Here and below, physical constants are CODATA's. V1 is the highest filled band and C1 the lowest empty one. Here a transition counts as allowed if f reaches 0.05 along some axis, as forbidden if it stays under 0.001, and as weak in between. These are the lowest at the points of the further run, among those from at most the 11 highest filled bands to at most the 7 lowest empty ones, with r²SCAN+rVV10's own energies.

At Γ:

| ΔE (eV) | From | To | r² along x, y, z (Å²) | f along x | f along y | f along z | Kind |
| --- | --- | --- | --- | --- | --- | --- | --- |
| 3.013 | V1 (O p 60%, Sn s 16% and Sn p 12%) | C1 (W d 70% and O p 19%) | 0.0010, 0.0000, 0.0001 | 0.0008 | 0.0000 | 0.0001 | forbidden |
| 3.209 | V1 (O p 60%, Sn s 16% and Sn p 12%) | C2 (W d 67% and O p 23%) | 0.0064, 0.0000, 0.0067 | 0.0054 | 0.0000 | 0.0056 | weak |
| 3.295 | V2 (O p 60%, Sn s 15% and Sn p 13%) | C1 (W d 70% and O p 19%) | 0.0056, 0.0000, 0.0302 | 0.0049 | 0.0000 | 0.0261 | weak |
| 3.358 | V1 (O p 60%, Sn s 16% and Sn p 12%) | C3 (W d 67% and O p 25%) | 0.0000, 0.0491, 0.0000 | 0.0000 | 0.0433 | 0.0000 | weak |
| 3.459 | V1 (O p 60%, Sn s 16% and Sn p 12%) | C4 (W d 65% and O p 27%) | 0.4257, 0.0000, 0.0001 | 0.3864 | 0.0000 | 0.0001 | allowed |
| 3.490 | V2 (O p 60%, Sn s 15% and Sn p 13%) | C2 (W d 67% and O p 23%) | 0.0143, 0.0000, 0.0002 | 0.0131 | 0.0000 | 0.0002 | weak |
| 3.552 | V1 (O p 60%, Sn s 16% and Sn p 12%) | C5 (W d 64% and O p 28%) | 0.0000, 0.0507, 0.0000 | 0.0000 | 0.0472 | 0.0000 | weak |
| 3.578 | V1 (O p 60%, Sn s 16% and Sn p 12%) | C6 (W d 66% and O p 28%) | 0.0007, 0.0000, 0.0286 | 0.0006 | 0.0000 | 0.0268 | weak |
| 3.639 | V2 (O p 60%, Sn s 15% and Sn p 13%) | C3 (W d 67% and O p 25%) | 0.0000, 0.1931, 0.0000 | 0.0000 | 0.1845 | 0.0000 | allowed |
| 3.691 | V1 (O p 60%, Sn s 16% and Sn p 12%) | C7 (W d 65% and O p 24%) | 0.2702, 0.0000, 0.0186 | 0.2618 | 0.0000 | 0.0180 | allowed |
| 3.693 | V3 (O p 97%) | C1 (W d 70% and O p 19%) | 0.0000, 0.0012, 0.0000 | 0.0000 | 0.0012 | 0.0000 | weak |
| 3.740 | V2 (O p 60%, Sn s 15% and Sn p 13%) | C4 (W d 65% and O p 27%) | 0.1072, 0.0000, 0.1259 | 0.1052 | 0.0000 | 0.1236 | allowed |

The lowest transition, at Γ, goes from O p 60%, Sn s 16% and Sn p 12% to W d 70% and O p 19%. It is forbidden. The lowest allowed one at the points listed lies 0.446 eV higher, at Γ.

#### The spectrum

These are rows of VASP's imaginary part, every 0.1 eV and then every 0.5, on the 4×4×2 mesh, from just under the gap, before any shift.

```
  frequency dependent IMAGINARY DIELECTRIC FUNCTION (independent particle, no local field effects) density-density
     E(ev)      X         Y         Z        XY        YZ        ZX
    2.800000    0.000000    0.000000    0.000000    0.000000    0.000000    0.000000
    2.900000    0.000000    0.000000    0.000000    0.000000    0.000000    0.000000
    3.000000    0.000000    0.000000    0.000000    0.000000    0.000000    0.000000
    3.100000    0.006903    0.024798    0.017212    0.000000    0.000000    0.000258
    3.200000    0.131958    0.440518    0.154878    0.000000    0.000000    0.050424
    3.300000    0.460454    2.079761    0.690940    0.000000    0.000000    0.192740
    3.400000    1.146704    3.084414    0.598980    0.000000    0.000000   -0.022337
    3.500000    2.060602    4.638389    1.773268    0.000000    0.000000    0.064768
    3.600000    1.350271    1.442432    1.187472    0.000000    0.000000    0.395508
    3.700000    3.482394    0.949613    1.688417   -0.000000    0.000000   -0.197926
    3.800000    4.096362    0.721366    0.869879   -0.000000    0.000000   -0.097852
    3.900000    4.287616    0.841864    0.564861   -0.000000    0.000000   -0.277195
    4.000000    1.540315    1.057683    0.483345   -0.000000    0.000000   -0.192598
    4.100000    1.642051    1.556688    0.889459   -0.000000    0.000000   -0.215691
    4.200000    2.135554    1.170169    2.766722    0.000000    0.000000    0.219948
    4.300000    1.198337    1.864405    2.368137    0.000000    0.000000    0.308843
    4.400000    0.932190    2.474445    1.927899    0.000000    0.000000    0.000026
    4.500000    0.739963    3.196808    1.973570   -0.000000    0.000000   -0.245834
    4.600000    1.305665    4.464086    2.876087   -0.000000    0.000000   -0.205929
    4.700000    2.094252    6.654939    3.571340   -0.000000    0.000000   -0.425180
    4.800000    2.760096    7.572772    4.548160    0.000000    0.000000    0.304271
    4.900000    3.971018    7.391880    4.689204   -0.000000    0.000000   -0.226980
    5.000000    4.296801    7.686490    6.160560    0.000000    0.000000   -0.004426
    5.100000    4.889802    7.672764    6.172963    0.000000    0.000000    0.067323
    5.200000    4.927483    6.224947    6.493041    0.000000    0.000000   -0.002878
    5.300000    6.483155    8.114097    9.133565   -0.000000    0.000000   -0.538992
    5.400000    7.737928    7.846918    8.175364   -0.000000    0.000000   -0.410662
    5.500000    7.089305    8.772444    8.827794    0.000000    0.000000    0.401567
    5.600000    7.503271    9.084954    7.874305    0.000000    0.000000    0.700163
    5.700000    5.756272    8.402590    8.775536    0.000000    0.000000    0.511515
    5.800000    4.627908    6.968071    6.527108    0.000000    0.000000    0.253520
    5.900000    5.234386    6.324392    6.214674   -0.000000    0.000000   -0.446809
    6.000000    4.744923    5.705300    5.370487   -0.000000    0.000000   -0.172389
    6.100000    4.093509    5.420071    4.289228   -0.000000    0.000000   -0.140716
    6.200000    3.707233    5.137794    3.919059   -0.000000    0.000000   -0.236811
    6.300000    3.665193    4.222652    3.584506   -0.000000    0.000000   -0.169129
    6.400000    3.466381    3.745187    3.006983   -0.000000    0.000000   -0.050558
    6.500000    3.158170    3.258200    2.637691   -0.000000    0.000000   -0.140637
    6.600000    2.893343    2.854964    1.968333   -0.000000    0.000000   -0.117688
    6.700000    3.034726    2.703971    1.940985   -0.000000    0.000000   -0.148831
    6.800000    3.021169    2.133613    1.937794   -0.000000    0.000000   -0.138492
    6.900000    3.061186    2.103110    1.873137   -0.000000    0.000000   -0.111595
    7.000000    3.006152    1.793723    1.794015   -0.000000    0.000000   -0.068961
    7.100000    2.982054    2.050670    2.090459   -0.000000    0.000000   -0.163465
    7.200000    3.016741    2.243112    2.181125   -0.000000    0.000000   -0.028314
    7.300000    2.871074    2.444350    2.157924    0.000000    0.000000    0.110729
    7.400000    2.862827    1.942287    2.403892    0.000000    0.000000    0.103707
    7.500000    3.106263    2.025027    2.506408    0.000000    0.000000    0.011272
    7.600000    3.086393    2.241668    2.582903    0.000000    0.000000    0.050582
    7.700000    3.269209    2.279395    2.285739    0.000000    0.000000    0.113631
    7.800000    3.073851    2.602408    2.476069    0.000000    0.000000    0.050363
    7.900000    3.186915    2.565339    2.576715    0.000000    0.000000    0.023770
    8.000000    3.482297    2.803446    2.947432    0.000000    0.000000    0.056307
    8.100000    3.983856    3.311023    3.313185    0.000000    0.000000    0.120386
    8.200000    3.772578    3.423992    3.155202    0.000000    0.000000    0.038494
    8.300000    3.235797    4.012455    3.242020   -0.000000    0.000000   -0.205827
    8.400000    3.127860    3.653008    3.235360   -0.000000    0.000000   -0.148238
    8.500000    3.356297    3.488500    3.394910    0.000000    0.000000    0.004714
    8.600000    4.085666    3.500581    3.630943   -0.000000    0.000000   -0.012082
    8.700000    4.335389    3.718472    3.812785   -0.000000    0.000000   -0.058301
    8.800000    4.463355    3.896122    3.704891    0.000000    0.000000   -0.034792
    8.900000    4.288666    3.899359    4.033122    0.000000    0.000000    0.083995
    9.000000    4.407012    3.619273    4.450328    0.000000    0.000000   -0.057874
    9.100000    4.263954    4.218631    3.860971   -0.000000    0.000000   -0.136261
    9.200000    4.331308    4.290028    3.947164    0.000000    0.000000   -0.018836
    9.300000    4.575233    4.425446    4.361680    0.000000    0.000000   -0.037795
    9.400000    4.540950    4.620299    3.905266   -0.000000    0.000000   -0.123870
    9.500000    4.554594    4.110253    4.195663   -0.000000    0.000000   -0.311435
    9.600000    4.442634    4.135896    3.935971    0.000000    0.000000    0.038308
    9.700000    4.253314    3.666147    3.973266    0.000000    0.000000   -0.032357
    9.800000    4.202196    3.951701    3.985767   -0.000000    0.000000   -0.123905
    9.900000    3.867599    4.002143    4.041263    0.000000    0.000000    0.003658
   10.000000    3.625001    4.591775    4.522398    0.000000    0.000000    0.028761
   10.100000    3.420782    4.345806    4.418081    0.000000    0.000000   -0.010776
   10.200000    3.547286    4.493283    4.124494   -0.000000    0.000000   -0.048823
   10.300000    3.708617    4.141984    4.034568   -0.000000    0.000000   -0.069802
   10.400000    3.575199    4.027176    3.826574    0.000000    0.000000   -0.015801
   10.500000    3.541023    3.749389    3.502490   -0.000000    0.000000   -0.100448
   10.600000    3.619008    3.808603    3.307954   -0.000000    0.000000   -0.090314
   10.700000    3.319066    3.437395    3.195387   -0.000000    0.000000   -0.105450
   10.800000    2.987400    3.053603    3.287658    0.000000    0.000000   -0.036147
   10.900000    2.981545    2.948807    3.415524    0.000000    0.000000    0.098895
   11.000000    2.709410    3.004538    3.089110    0.000000    0.000000    0.047032
   11.100000    2.570174    2.809431    2.806641    0.000000    0.000000    0.121168
   11.200000    2.618332    2.776228    2.633821    0.000000    0.000000    0.069562
   11.300000    2.357534    3.039279    2.813467   -0.000000    0.000000   -0.040170
   11.400000    2.404125    2.992395    2.721831    0.000000    0.000000   -0.018240
   11.500000    2.332709    3.085220    2.951051    0.000000    0.000000    0.013731
   11.600000    2.530576    3.155140    2.922764    0.000000    0.000000    0.011968
   11.700000    2.378137    2.994644    2.922028    0.000000    0.000000    0.020459
   11.800000    2.562308    3.070836    3.001729    0.000000    0.000000    0.057180
   11.900000    2.491690    3.276497    2.983221   -0.000000    0.000000   -0.040929
   12.000000    2.398939    3.009610    2.586556   -0.000000    0.000000   -0.028069
   12.100000    2.413229    3.329785    2.547660   -0.000000    0.000000   -0.008887
   12.200000    2.517776    2.949558    2.438082    0.000000    0.000000    0.021745
   12.300000    2.566726    2.619795    2.547921    0.000000    0.000000    0.018103
   12.400000    2.377285    2.594736    2.410408    0.000000    0.000000    0.067571
   12.500000    2.194823    2.366454    2.362008    0.000000    0.000000    0.019811
   12.600000    2.198705    2.295842    2.170588    0.000000    0.000000    0.049256
   12.700000    2.107463    2.505834    2.112162   -0.000000    0.000000   -0.029398
   12.800000    2.000309    2.382688    2.168119    0.000000    0.000000   -0.003480
   12.900000    1.943553    2.261934    1.929249    0.000000    0.000000    0.017390
   13.000000    1.921123    2.134790    2.028827    0.000000    0.000000    0.028466
   13.500000    1.556006    1.709543    1.494989    0.000000    0.000000   -0.010675
   14.000000    1.424169    1.224056    1.349706    0.000000    0.000000   -0.003597
   14.500000    1.422642    1.225676    1.154651    0.000000    0.000000    0.001927
   15.000000    1.206510    1.225457    1.156135    0.000000    0.000000    0.015495
   15.500000    1.034387    0.911970    0.840113    0.000000    0.000000    0.026240
   16.000000    1.042580    0.929599    1.034952    0.000000    0.000000    0.020053
   16.500000    1.195930    0.997182    1.184743    0.000000    0.000000    0.025869
   17.000000    1.461693    1.578645    1.055608    0.000000    0.000000    0.010310
   17.500000    2.156441    1.738314    1.582348   -0.000000    0.000000   -0.017521
   18.000000    2.755789    2.734625    3.062775    0.000000    0.000000    0.157527
   18.500000    2.726980    3.211899    3.313262    0.000000    0.000000    0.063524
   19.000000    2.928468    3.577952    3.328960   -0.000000    0.000000   -0.117503
```

Every transition under 30 eV was moved up by the 0.706 eV that brings the gap to HSE06's, with its dipole kept, and ε₁ was found again. That takes the mean static permittivity from 4.70 to 4.37, with principal values from 4.23 to 4.62.

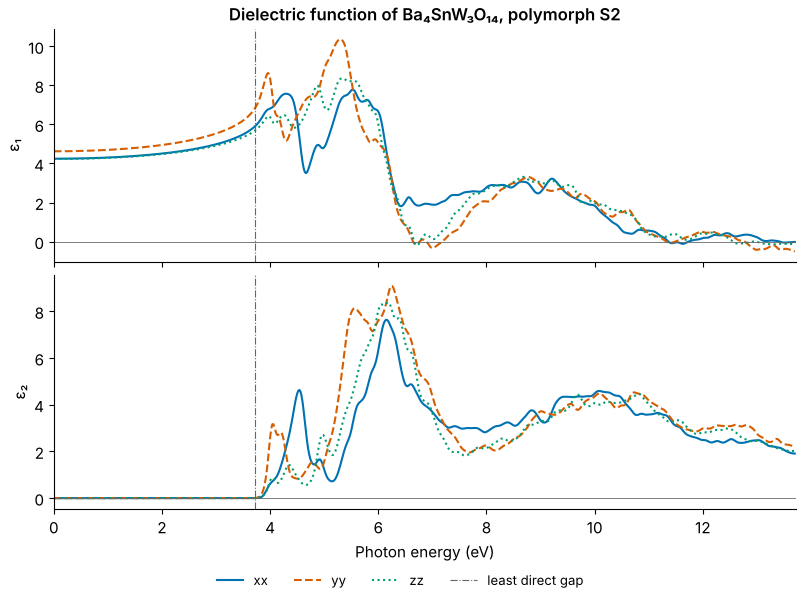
The real (top) and imaginary (bottom) diagonal parts of the dielectric tensor from independent transitions in r²SCAN+rVV10, moved up by 0.71 eV to HSE06's gap, smoothed by 0.05 eV.

The table gives the tensor that results, in the axes above, each value as a mean over 0.02 eV. The complex index is n + ik = √ε, the absorption coefficient is α = 4πk/λ, and the reflectance face on is |(√ε − 1)/(√ε + 1)|². In the table n, k and α are those of the mean of the tensor's diagonal, and R is the mean over its three principal polarisations.

| Energy (eV) | ε₁ xx | ε₁ yy | ε₁ zz | ε₁ xz | ε₂ xx | ε₂ yy | ε₂ zz | ε₂ xz | n | k | α (1/µm) | R (%) |
| --- | --- | --- | --- | --- | --- | --- | --- | --- | --- | --- | --- | --- |
| 0.0 | 4.24 | 4.62 | 4.23 | -0.01 | 0.00 | 0.00 | 0.00 | 0.00 | 2.089 | 0.000 | 0.00 | 12.4 |
| 0.5 | 4.26 | 4.64 | 4.24 | -0.01 | 0.00 | 0.00 | 0.00 | 0.00 | 2.093 | 0.000 | 0.00 | 12.5 |
| 1.0 | 4.30 | 4.70 | 4.29 | -0.01 | 0.00 | 0.00 | 0.00 | 0.00 | 2.105 | 0.000 | 0.00 | 12.7 |
| 1.5 | 4.38 | 4.79 | 4.36 | -0.01 | 0.00 | 0.00 | 0.00 | 0.00 | 2.125 | 0.000 | 0.00 | 12.9 |
| 2.0 | 4.51 | 4.95 | 4.48 | -0.01 | 0.00 | 0.00 | 0.00 | 0.00 | 2.155 | 0.000 | 0.00 | 13.4 |
| 2.5 | 4.69 | 5.17 | 4.65 | -0.01 | 0.00 | 0.00 | 0.00 | 0.00 | 2.200 | 0.000 | 0.00 | 14.1 |
| 2.8 | 4.85 | 5.37 | 4.80 | 0.00 | 0.00 | 0.00 | 0.00 | 0.00 | 2.237 | 0.000 | 0.00 | 14.6 |
| 2.9 | 4.91 | 5.45 | 4.85 | 0.00 | 0.00 | 0.00 | 0.00 | 0.00 | 2.252 | 0.000 | 0.00 | 14.8 |
| 3.0 | 4.98 | 5.53 | 4.91 | 0.00 | 0.00 | 0.00 | 0.00 | 0.00 | 2.268 | 0.000 | 0.00 | 15.0 |
| 3.1 | 5.06 | 5.63 | 4.98 | 0.00 | 0.00 | 0.00 | 0.00 | 0.00 | 2.285 | 0.000 | 0.00 | 15.3 |
| 3.2 | 5.15 | 5.74 | 5.06 | 0.00 | 0.00 | 0.00 | 0.00 | 0.00 | 2.305 | 0.000 | 0.00 | 15.6 |
| 3.3 | 5.24 | 5.87 | 5.14 | 0.00 | 0.00 | 0.00 | 0.00 | 0.00 | 2.327 | 0.000 | 0.00 | 15.9 |
| 3.4 | 5.36 | 6.01 | 5.23 | 0.01 | 0.00 | 0.00 | 0.00 | 0.00 | 2.353 | 0.000 | 0.00 | 16.3 |
| 3.5 | 5.49 | 6.19 | 5.34 | 0.01 | 0.00 | 0.00 | 0.00 | 0.00 | 2.382 | 0.000 | 0.00 | 16.7 |
| 3.6 | 5.65 | 6.42 | 5.47 | 0.02 | 0.00 | 0.00 | 0.00 | 0.00 | 2.418 | 0.000 | 0.00 | 17.2 |
| 3.7 | 5.85 | 6.73 | 5.64 | 0.03 | 0.00 | 0.00 | 0.00 | 0.00 | 2.464 | 0.000 | 0.00 | 17.8 |
| 3.8 | 6.13 | 7.22 | 5.87 | 0.05 | 0.01 | 0.02 | 0.02 | 0.00 | 2.531 | 0.003 | 0.11 | 18.7 |
| 3.9 | 6.60 | 8.19 | 6.18 | 0.14 | 0.12 | 0.40 | 0.15 | 0.04 | 2.644 | 0.042 | 1.68 | 20.3 |
| 4.0 | 6.75 | 9.76 | 6.87 | 0.10 | 0.57 | 2.15 | 0.70 | 0.22 | 2.799 | 0.204 | 8.25 | 22.4 |
| 4.1 | 7.07 | 6.38 | 6.04 | -0.19 | 1.04 | 2.75 | 0.55 | -0.01 | 2.565 | 0.282 | 11.72 | 20.0 |
| 4.2 | 7.17 | 6.29 | 6.33 | -0.03 | 1.85 | 4.03 | 1.30 | 0.02 | 2.609 | 0.458 | 19.51 | 21.5 |
| 4.3 | 7.46 | 4.85 | 6.39 | 0.39 | 1.65 | 1.66 | 1.33 | 0.29 | 2.515 | 0.307 | 13.38 | 19.1 |
| 4.4 | 7.58 | 5.93 | 5.78 | -0.31 | 3.16 | 0.90 | 1.61 | -0.08 | 2.562 | 0.369 | 16.45 | 20.0 |
| 4.5 | 6.22 | 6.43 | 5.95 | -0.41 | 4.38 | 0.75 | 0.89 | 0.00 | 2.522 | 0.398 | 18.14 | 20.3 |
| 4.6 | 3.65 | 7.12 | 6.27 | -0.25 | 4.59 | 0.86 | 0.56 | -0.22 | 2.419 | 0.414 | 19.29 | 20.6 |
| 4.7 | 3.55 | 7.43 | 6.90 | 0.03 | 1.73 | 1.13 | 0.51 | -0.22 | 2.452 | 0.229 | 10.90 | 18.1 |
| 4.8 | 4.60 | 7.26 | 7.60 | 0.15 | 1.49 | 1.56 | 0.84 | -0.19 | 2.560 | 0.254 | 12.35 | 19.5 |
| 4.9 | 5.12 | 7.62 | 8.33 | 0.15 | 1.97 | 1.21 | 2.49 | 0.21 | 2.673 | 0.353 | 17.56 | 21.4 |
| 5.0 | 4.68 | 8.91 | 6.47 | -0.16 | 1.14 | 1.51 | 2.56 | 0.25 | 2.607 | 0.333 | 16.87 | 20.2 |
| 5.1 | 5.56 | 9.13 | 6.67 | -0.24 | 0.83 | 2.31 | 1.92 | -0.02 | 2.687 | 0.314 | 16.25 | 21.2 |
| 5.2 | 6.45 | 9.95 | 7.76 | -0.30 | 0.74 | 3.25 | 1.98 | -0.23 | 2.859 | 0.348 | 18.34 | 23.6 |
| 5.3 | 7.27 | 10.40 | 8.39 | -0.07 | 1.35 | 4.64 | 2.95 | -0.23 | 2.990 | 0.499 | 26.79 | 25.8 |
| 5.4 | 7.54 | 10.39 | 8.46 | 0.08 | 2.29 | 6.57 | 3.72 | -0.45 | 3.045 | 0.689 | 37.70 | 27.5 |
| 5.5 | 7.91 | 8.10 | 8.39 | 0.35 | 2.76 | 7.92 | 4.34 | 0.29 | 2.973 | 0.842 | 46.92 | 28.1 |
| 5.6 | 7.52 | 6.39 | 8.34 | 0.00 | 4.14 | 7.72 | 4.93 | -0.26 | 2.891 | 0.968 | 54.97 | 28.4 |
| 5.7 | 7.16 | 5.51 | 7.57 | 0.05 | 4.27 | 7.84 | 6.19 | 0.10 | 2.814 | 1.084 | 62.60 | 28.8 |
| 5.8 | 7.59 | 5.58 | 7.64 | 0.00 | 4.77 | 7.86 | 6.26 | 0.09 | 2.855 | 1.103 | 64.84 | 29.3 |
| 5.9 | 6.54 | 5.33 | 6.49 | 0.03 | 5.40 | 6.58 | 6.61 | -0.18 | 2.723 | 1.138 | 68.03 | 28.2 |
| 6.0 | 6.84 | 4.97 | 6.25 | -0.24 | 6.33 | 7.89 | 8.74 | -0.48 | 2.807 | 1.363 | 82.91 | 31.4 |
| 6.1 | 5.50 | 4.84 | 4.42 | 0.24 | 7.71 | 7.90 | 8.21 | -0.53 | 2.670 | 1.486 | 91.90 | 31.9 |
| 6.2 | 3.50 | 4.34 | 3.45 | 0.65 | 7.53 | 9.05 | 8.79 | 0.19 | 2.551 | 1.657 | 104.12 | 33.5 |
| 6.3 | 2.65 | 2.15 | 2.52 | 0.32 | 7.35 | 8.99 | 7.74 | 0.59 | 2.327 | 1.725 | 110.13 | 33.6 |
| 6.4 | 1.79 | 1.21 | 1.85 | -0.04 | 5.71 | 8.06 | 8.44 | 0.44 | 2.144 | 1.726 | 111.99 | 33.0 |
| 6.5 | 1.86 | 0.78 | 0.81 | -0.54 | 4.71 | 7.15 | 6.46 | 0.34 | 1.918 | 1.591 | 104.80 | 30.3 |
| 6.6 | 2.20 | 0.04 | 0.85 | -0.61 | 5.28 | 6.79 | 6.35 | -0.38 | 1.905 | 1.612 | 107.83 | 31.2 |
| 6.7 | 1.86 | -0.44 | -0.48 | -0.25 | 4.65 | 5.69 | 5.40 | -0.14 | 1.669 | 1.572 | 106.75 | 30.9 |
| 6.8 | 1.85 | 0.19 | 0.24 | -0.22 | 4.03 | 5.24 | 4.16 | -0.16 | 1.628 | 1.375 | 94.77 | 26.3 |
| 6.9 | 1.87 | 0.19 | 0.39 | -0.21 | 3.86 | 5.06 | 4.03 | -0.27 | 1.614 | 1.338 | 93.55 | 25.4 |
| 7.0 | 1.83 | -0.48 | 0.09 | 0.09 | 3.65 | 4.30 | 3.60 | -0.19 | 1.476 | 1.303 | 92.48 | 25.5 |
| 7.1 | 1.86 | -0.14 | 0.28 | 0.07 | 3.42 | 3.74 | 2.95 | -0.08 | 1.433 | 1.176 | 84.63 | 22.5 |
| 7.2 | 2.03 | 0.01 | 0.59 | 0.02 | 3.25 | 3.29 | 2.69 | -0.16 | 1.428 | 1.077 | 78.59 | 20.1 |
| 7.3 | 2.32 | 0.37 | 0.82 | 0.09 | 2.88 | 2.85 | 2.02 | -0.13 | 1.415 | 0.913 | 67.54 | 16.2 |
| 7.4 | 2.39 | 0.56 | 1.47 | 0.02 | 3.05 | 2.66 | 1.95 | -0.13 | 1.486 | 0.858 | 64.38 | 14.9 |
| 7.5 | 2.42 | 0.67 | 1.64 | 0.09 | 2.96 | 2.18 | 1.94 | -0.14 | 1.485 | 0.795 | 60.40 | 13.5 |
| 7.6 | 2.59 | 1.16 | 1.98 | 0.11 | 3.02 | 2.05 | 1.82 | -0.10 | 1.566 | 0.733 | 56.49 | 12.3 |
| 7.7 | 2.53 | 1.57 | 2.19 | 0.03 | 3.00 | 1.82 | 1.92 | -0.02 | 1.608 | 0.698 | 54.46 | 11.7 |
| 7.8 | 2.54 | 1.78 | 2.51 | 0.07 | 3.03 | 2.07 | 2.17 | -0.16 | 1.673 | 0.724 | 57.22 | 12.8 |
| 7.9 | 2.51 | 2.07 | 2.61 | 0.23 | 2.97 | 2.20 | 2.08 | -0.04 | 1.704 | 0.709 | 56.78 | 12.8 |
| 8.0 | 2.86 | 2.04 | 2.70 | 0.17 | 2.80 | 2.38 | 2.14 | 0.10 | 1.739 | 0.701 | 56.84 | 13.0 |
| 8.1 | 2.93 | 2.08 | 2.84 | 0.06 | 2.88 | 1.98 | 2.35 | 0.10 | 1.756 | 0.685 | 56.21 | 12.9 |
| 8.2 | 2.82 | 2.45 | 2.95 | -0.02 | 3.09 | 1.99 | 2.47 | 0.03 | 1.797 | 0.700 | 58.19 | 13.5 |
| 8.3 | 2.89 | 2.70 | 2.82 | -0.01 | 3.12 | 2.24 | 2.60 | 0.06 | 1.825 | 0.727 | 61.17 | 14.2 |
| 8.4 | 2.82 | 2.85 | 2.83 | 0.04 | 3.26 | 2.28 | 2.31 | 0.11 | 1.829 | 0.715 | 60.91 | 14.1 |
| 8.5 | 2.77 | 3.06 | 3.07 | -0.03 | 3.07 | 2.59 | 2.48 | 0.06 | 1.870 | 0.726 | 62.54 | 14.7 |
| 8.6 | 3.09 | 3.05 | 3.17 | -0.07 | 3.16 | 2.56 | 2.58 | 0.02 | 1.906 | 0.726 | 63.27 | 15.0 |
| 8.7 | 3.03 | 3.23 | 3.32 | -0.05 | 3.47 | 2.85 | 2.95 | 0.03 | 1.954 | 0.791 | 69.73 | 16.5 |
| 8.8 | 3.02 | 3.41 | 3.08 | -0.10 | 3.89 | 3.21 | 3.27 | 0.10 | 1.982 | 0.872 | 77.75 | 17.9 |
| 8.9 | 2.54 | 3.07 | 3.09 | -0.07 | 3.76 | 3.49 | 3.17 | 0.04 | 1.926 | 0.902 | 81.35 | 17.9 |
| 9.0 | 2.52 | 2.90 | 3.04 | -0.26 | 3.22 | 3.90 | 3.30 | -0.17 | 1.910 | 0.909 | 82.91 | 17.8 |
| 9.1 | 2.88 | 2.70 | 2.94 | 0.02 | 3.19 | 3.64 | 3.24 | -0.16 | 1.902 | 0.882 | 81.35 | 17.3 |
| 9.2 | 3.32 | 2.55 | 3.23 | 0.09 | 3.49 | 3.56 | 3.42 | -0.03 | 1.957 | 0.891 | 83.12 | 18.0 |
| 9.3 | 3.00 | 2.63 | 2.87 | 0.07 | 4.10 | 3.57 | 3.71 | -0.01 | 1.945 | 0.975 | 91.92 | 19.2 |
| 9.4 | 2.64 | 2.71 | 2.76 | -0.04 | 4.35 | 3.77 | 3.81 | -0.04 | 1.938 | 1.026 | 97.74 | 19.9 |
| 9.5 | 2.45 | 2.57 | 2.94 | 0.04 | 4.40 | 3.92 | 3.72 | -0.04 | 1.932 | 1.039 | 100.04 | 20.2 |
| 9.6 | 2.26 | 2.09 | 2.95 | -0.05 | 4.33 | 4.04 | 4.08 | 0.07 | 1.903 | 1.090 | 106.08 | 20.9 |
| 9.7 | 2.13 | 2.41 | 2.15 | -0.07 | 4.41 | 3.65 | 4.50 | -0.05 | 1.868 | 1.121 | 110.23 | 21.2 |
| 9.8 | 2.04 | 2.47 | 1.87 | 0.08 | 4.27 | 4.17 | 3.93 | -0.15 | 1.839 | 1.121 | 111.30 | 21.1 |
| 9.9 | 1.84 | 2.24 | 2.07 | 0.02 | 4.35 | 4.30 | 3.92 | -0.01 | 1.833 | 1.144 | 114.75 | 21.5 |
| 10.0 | 1.98 | 2.18 | 2.08 | -0.07 | 4.50 | 4.31 | 4.25 | -0.01 | 1.858 | 1.172 | 118.78 | 22.1 |
| 10.1 | 1.47 | 1.75 | 1.87 | -0.10 | 4.59 | 4.56 | 3.91 | -0.11 | 1.785 | 1.219 | 124.77 | 22.7 |
| 10.2 | 1.32 | 1.47 | 1.90 | -0.01 | 4.52 | 4.18 | 4.18 | -0.25 | 1.751 | 1.226 | 126.72 | 22.8 |
| 10.3 | 0.98 | 1.28 | 1.57 | 0.08 | 4.49 | 4.16 | 3.99 | 0.02 | 1.685 | 1.250 | 130.51 | 23.2 |
| 10.4 | 0.93 | 1.38 | 1.54 | 0.04 | 4.26 | 3.70 | 4.03 | -0.05 | 1.655 | 1.207 | 127.24 | 22.2 |
| 10.5 | 0.47 | 1.39 | 1.53 | 0.07 | 4.30 | 4.04 | 4.04 | -0.11 | 1.645 | 1.255 | 133.54 | 23.4 |
| 10.6 | 0.42 | 1.74 | 1.38 | 0.13 | 3.93 | 3.98 | 4.10 | -0.03 | 1.636 | 1.223 | 131.38 | 22.9 |
| 10.7 | 0.29 | 1.36 | 1.35 | 0.09 | 3.68 | 4.57 | 4.41 | 0.01 | 1.633 | 1.291 | 140.04 | 24.4 |
| 10.8 | 0.66 | 0.95 | 1.18 | 0.10 | 3.48 | 4.40 | 4.44 | -0.02 | 1.603 | 1.281 | 140.18 | 23.8 |
| 10.9 | 0.49 | 0.62 | 0.53 | 0.04 | 3.59 | 4.51 | 4.17 | -0.03 | 1.529 | 1.338 | 147.79 | 25.2 |
| 11.0 | 0.58 | 0.43 | 0.37 | -0.01 | 3.64 | 4.18 | 4.04 | -0.04 | 1.490 | 1.327 | 147.90 | 25.1 |
| 11.1 | 0.57 | 0.35 | 0.26 | 0.04 | 3.54 | 4.00 | 3.77 | -0.01 | 1.446 | 1.304 | 146.69 | 24.7 |
| 11.2 | 0.26 | 0.20 | 0.26 | -0.06 | 3.63 | 3.80 | 3.55 | -0.06 | 1.398 | 1.309 | 148.64 | 25.1 |
| 11.3 | 0.24 | 0.02 | 0.18 | 0.03 | 3.57 | 3.80 | 3.33 | -0.08 | 1.363 | 1.309 | 149.88 | 25.2 |
| 11.4 | -0.17 | -0.10 | 0.34 | 0.04 | 3.34 | 3.45 | 3.19 | -0.09 | 1.295 | 1.286 | 148.54 | 25.2 |
| 11.5 | -0.03 | 0.02 | 0.39 | 0.19 | 3.02 | 3.10 | 3.33 | -0.03 | 1.280 | 1.230 | 143.38 | 23.8 |
| 11.6 | -0.12 | 0.12 | 0.24 | 0.06 | 3.03 | 2.98 | 3.38 | 0.10 | 1.267 | 1.235 | 145.24 | 24.0 |
| 11.7 | 0.00 | 0.26 | 0.13 | 0.06 | 2.67 | 2.97 | 3.05 | 0.03 | 1.231 | 1.177 | 139.57 | 22.7 |
| 11.8 | 0.06 | 0.31 | 0.19 | 0.12 | 2.59 | 2.83 | 2.81 | 0.10 | 1.212 | 1.131 | 135.32 | 21.6 |
| 11.9 | 0.11 | 0.41 | 0.34 | -0.06 | 2.59 | 2.79 | 2.65 | 0.08 | 1.220 | 1.097 | 132.30 | 20.5 |
| 12.0 | 0.25 | 0.52 | 0.44 | -0.01 | 2.39 | 3.05 | 2.83 | -0.03 | 1.263 | 1.092 | 132.78 | 20.0 |
| 12.1 | 0.14 | 0.43 | 0.40 | 0.02 | 2.42 | 2.99 | 2.74 | -0.03 | 1.237 | 1.098 | 134.68 | 20.4 |
| 12.2 | 0.36 | 0.53 | 0.41 | 0.04 | 2.37 | 3.09 | 2.97 | 0.00 | 1.280 | 1.098 | 135.76 | 20.0 |
| 12.3 | 0.26 | 0.33 | 0.28 | 0.03 | 2.49 | 3.12 | 2.90 | 0.00 | 1.253 | 1.132 | 141.12 | 21.1 |
| 12.4 | 0.46 | 0.30 | 0.29 | 0.07 | 2.36 | 3.03 | 2.97 | 0.01 | 1.257 | 1.109 | 139.35 | 20.4 |
| 12.5 | 0.43 | 0.23 | 0.12 | -0.06 | 2.55 | 3.07 | 3.01 | 0.08 | 1.255 | 1.147 | 145.26 | 21.5 |
| 12.6 | 0.18 | 0.23 | -0.08 | -0.03 | 2.46 | 3.23 | 2.95 | -0.04 | 1.223 | 1.176 | 150.18 | 22.6 |
| 12.7 | 0.26 | 0.03 | -0.12 | 0.07 | 2.40 | 2.97 | 2.62 | -0.04 | 1.166 | 1.142 | 147.05 | 22.2 |
| 12.8 | 0.32 | -0.04 | -0.11 | 0.01 | 2.41 | 3.25 | 2.55 | -0.01 | 1.181 | 1.158 | 150.26 | 22.5 |
| 12.9 | 0.35 | -0.20 | 0.02 | 0.10 | 2.49 | 2.96 | 2.43 | 0.00 | 1.159 | 1.134 | 148.20 | 22.0 |
| 13.0 | 0.27 | -0.57 | 0.02 | 0.05 | 2.48 | 2.68 | 2.50 | 0.01 | 1.110 | 1.151 | 151.67 | 23.3 |
| 13.1 | 0.05 | -0.41 | -0.10 | -0.01 | 2.39 | 2.66 | 2.43 | 0.07 | 1.082 | 1.152 | 152.98 | 23.5 |
| 13.2 | -0.03 | -0.33 | -0.14 | 0.04 | 2.24 | 2.36 | 2.33 | 0.01 | 1.037 | 1.114 | 149.10 | 23.1 |
| 13.3 | 0.07 | -0.07 | -0.14 | -0.05 | 2.24 | 2.30 | 2.18 | 0.07 | 1.047 | 1.069 | 144.10 | 21.5 |
| 13.4 | 0.05 | -0.51 | -0.15 | -0.05 | 2.13 | 2.54 | 2.12 | -0.02 | 1.018 | 1.112 | 151.07 | 23.2 |
| 13.5 | -0.09 | -0.34 | -0.09 | 0.00 | 2.01 | 2.30 | 2.10 | -0.01 | 0.992 | 1.077 | 147.34 | 22.6 |
| 13.6 | -0.06 | -0.40 | -0.17 | -0.01 | 1.94 | 2.25 | 1.96 | 0.01 | 0.963 | 1.065 | 146.79 | 22.7 |
| 13.7 | -0.02 | -0.54 | -0.24 | 0.00 | 1.91 | 2.15 | 2.03 | 0.00 | 0.943 | 1.076 | 149.38 | 23.5 |
| 14.0 | 0.02 | -0.36 | -0.06 | 0.01 | 1.70 | 1.78 | 1.61 | 0.00 | 0.887 | 0.957 | 135.84 | 20.8 |
| 14.5 | 0.44 | -0.28 | 0.14 | 0.07 | 1.54 | 1.35 | 1.40 | 0.01 | 0.876 | 0.816 | 119.95 | 17.1 |
| 15.0 | 0.51 | 0.22 | 0.27 | 0.09 | 1.44 | 1.13 | 1.26 | 0.02 | 0.910 | 0.702 | 106.69 | 12.4 |
| 15.5 | 0.64 | 0.30 | 0.55 | -0.02 | 1.33 | 1.21 | 1.18 | -0.04 | 0.957 | 0.647 | 101.60 | 10.1 |
| 16.0 | 0.63 | 0.45 | 0.60 | -0.01 | 1.22 | 0.99 | 0.99 | 0.00 | 0.941 | 0.567 | 91.90 | 8.0 |
| 16.5 | 0.85 | 0.86 | 1.01 | 0.02 | 1.20 | 1.01 | 0.84 | 0.00 | 1.066 | 0.477 | 79.84 | 5.2 |
| 17.0 | 1.28 | 1.19 | 1.29 | 0.05 | 1.12 | 0.92 | 1.10 | 0.02 | 1.200 | 0.435 | 74.94 | 4.6 |
| 17.5 | 1.48 | 1.46 | 1.36 | 0.00 | 1.23 | 1.10 | 1.00 | 0.05 | 1.273 | 0.436 | 77.35 | 4.9 |
| 18.0 | 2.00 | 1.75 | 1.93 | 0.10 | 1.83 | 1.34 | 1.22 | 0.06 | 1.464 | 0.499 | 91.07 | 7.4 |
| 18.5 | 1.53 | 1.73 | 2.46 | 0.03 | 3.03 | 2.45 | 2.65 | 0.26 | 1.615 | 0.838 | 157.10 | 14.5 |
| 19.0 | 0.73 | 1.27 | 1.30 | -0.23 | 2.65 | 2.66 | 3.46 | 0.02 | 1.453 | 1.006 | 193.78 | 17.4 |
| 19.5 | 0.37 | 0.89 | 0.43 | -0.25 | 3.01 | 3.50 | 3.24 | 0.05 | 1.390 | 1.169 | 231.11 | 21.6 |

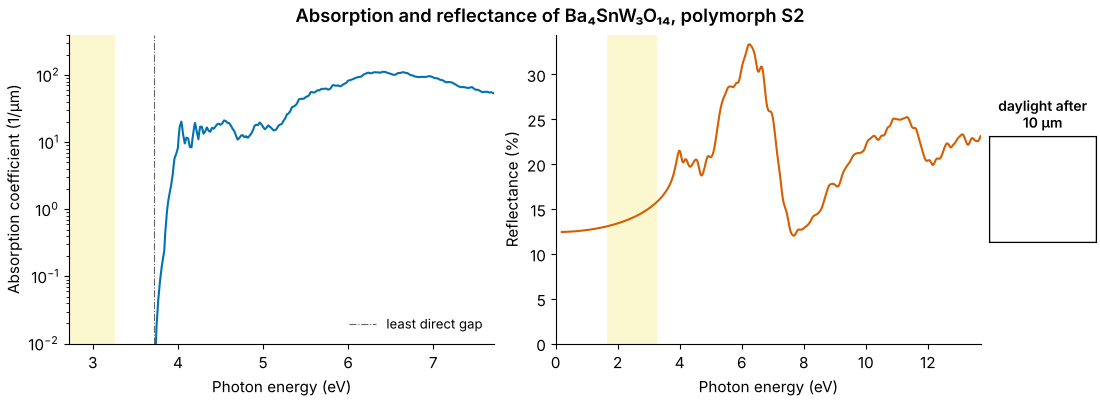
The absorption coefficient of the mean permittivity (left), and the reflectance face on as a mean over polarisations, smoothed by 0.05 eV (middle), moved up by 0.71 eV to HSE06's gap. Yellow marks the visible range. The square is the colour of daylight after 10 µm of the crystal, with no loss to reflection.

Daylight that has passed 10 µm of the crystal has the CIELAB coordinates L* 100, a* 0, b* 0, which is colourless. With no shift it has L* 100, a* 0, b* 0, which is colourless. Daylight and the eye are the CIE's standards, D65 and the observer of 1931. Excitons, which are left out, absorb below the gap, and so could colour it.

These are the most prominent peaks of the mean ε₂ between bands below 14 eV, after smoothing by 0.1 eV. The shares are those of the transitions within 0.25 eV of each, by the shells on which they start and end.

| Energy (eV) | ε₂ | Largest shares |
| --- | --- | --- |
| 4.50 | 1.94 | O p → W d 41%, O p → O p 16% and Sn s → W d 9% |
| 6.20 | 8.00 | O p → W d 54% and O p → O p 23% |
| 10.12 | 4.32 | O p → Ba d 39%, O p → O p 17% and O p → W d 16% |

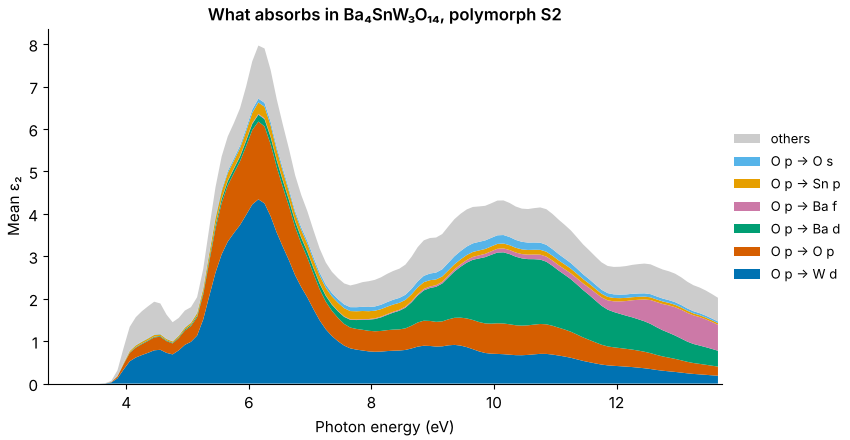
The mean ε₂, moved up by 0.71 eV to HSE06's gap, smoothed by 0.1 eV and split by the shells on which its transitions start and end. The shares are those at the coarser mesh's points, by the states' weights in the atoms' spheres.

#### Energy loss and films

A fast electron loses energy in proportion to −Im(1/ε), which peaks at a plasmon, where ε₁ passes through zero. A peak at which ε₁ stays far from zero comes from transitions between bands, and the main plasmon can lie above the range shown. Local fields, which are left out, move such peaks, and transitions above 30 eV count here only by their static part.

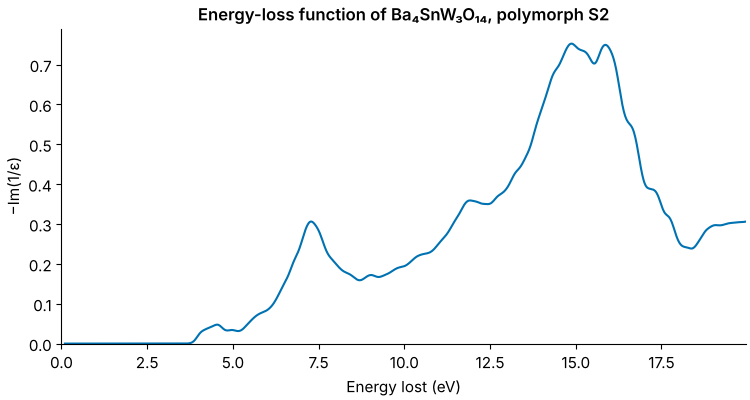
The loss function of the mean permittivity, as fast electrons would see it at small angles, moved up by 0.71 eV to HSE06's gap, smoothed by 0.1 eV.

| Peak (eV) | −Im(1/ε) | ε₁ there | ε₂ there |
| --- | --- | --- | --- |
| 7.28 | 0.31 | 1.05 | 2.66 |
| 14.88 | 0.75 | 0.26 | 1.27 |

A free-standing film of thickness d passes the share |(1 − r²) e^(iδ) / (1 − r² e^(2iδ))|² of the light, with r = (√ε − 1)/(√ε + 1) and δ = 2π √ε d/λ. The table gives it in %, for the mean permittivity.

| Wavelength (nm) | 50 nm | 200 nm | 1000 nm |
| --- | --- | --- | --- |
| 193 | 0.3 | 0.0 | 0.0 |
| 248 | 32.1 | 2.2 | 0.0 |
| 355 | 58.5 | 59.5 | 53.2 |
| 405 | 55.1 | 70.2 | 70.1 |
| 486 | 57.1 | 81.3 | 95.7 |
| 589 | 62.3 | 58.3 | 63.8 |
| 656 | 65.8 | 67.5 | 59.1 |
| 1064 | 81.4 | 80.3 | 99.3 |
| 1550 | 89.9 | 60.7 | 70.7 |
| 2500 | 95.8 | 67.0 | 67.8 |

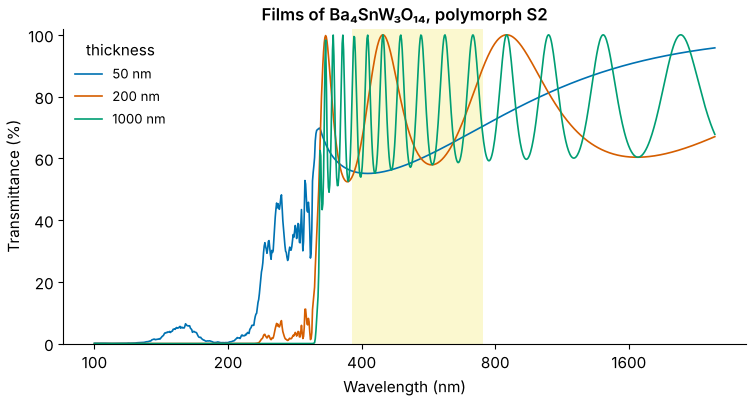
The transmittance of free-standing films of fine grains, with their interference fringes, moved up by 0.71 eV to HSE06's gap. Yellow marks the visible range.

#### Refractive index

Under the gap the principal indices are the roots of the tensor's eigenvalues, and the birefringence is the greatest less the least. The lattice's part, which lowers the index in the infrared, is left out.

| Wavelength (nm) | Least | Middle | Greatest | Mean | Birefringence |
| --- | --- | --- | --- | --- | --- |
| 355 | 2.310 | 2.340 | 2.486 | 2.378 | 0.176 |
| 405 | 2.226 | 2.242 | 2.364 | 2.278 | 0.139 |
| 486 | 2.162 | 2.172 | 2.281 | 2.205 | 0.119 |
| 589 | 2.124 | 2.131 | 2.233 | 2.163 | 0.109 |
| 656 | 2.109 | 2.116 | 2.215 | 2.147 | 0.106 |
| 1064 | 2.075 | 2.081 | 2.173 | 2.110 | 0.098 |
| 1550 | 2.065 | 2.070 | 2.161 | 2.099 | 0.096 |
| 2500 | 2.059 | 2.064 | 2.154 | 2.093 | 0.095 |
| 5000 | 2.057 | 2.062 | 2.151 | 2.090 | 0.095 |

The Abbe number is (n₅₈₉ − 1)/(n₄₈₆ − n₆₅₆) = 1.1628/0.05836 = 20. Infrared phonons and excitons, which are missing, would both lower it.

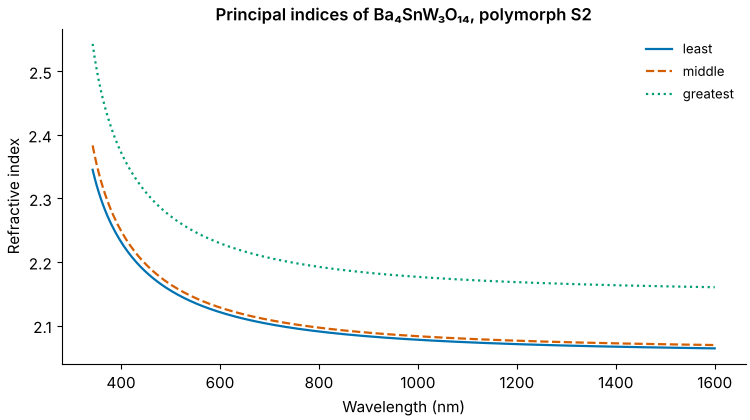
The three principal refractive indices where the crystal doesn't absorb by direct transitions, moved up by 0.71 eV to HSE06's gap. The lattice's part is left out.

Up to 2.79 eV the mean permittivity fits Sellmeier's form n² = 2.4898 + 1.8766 λ²/(λ² − 0.04971), with λ in µm, and misses by 3.5e-04 as a root mean square. From it come the group index, n − λ dn/dλ, and the dispersion of the group velocity, λ³/(2πc²) d²n/dλ². The lattice's part, which turns the dispersion negative in the infrared, is left out.

| Wavelength (nm) | Index | Group index | Dispersion (fs²/mm) |
| --- | --- | --- | --- |
| 486 | 2.206 | 2.493 | 973 |
| 589 | 2.163 | 2.333 | 634 |
| 656 | 2.147 | 2.276 | 519 |
| 1064 | 2.110 | 2.153 | 255 |
| 1550 | 2.099 | 2.118 | 163 |
| 2500 | 2.093 | 2.100 | 97 |

#### Excitons

The band structure's run gave the edges' curvatures along x, y and z, as inverse masses in units of the free electron's: 0.042, 0.000, 0.514 for holes and 0.220, 1.617, 0.567 for electrons. Their means are 0.185 and 0.801, so the reduced mass is μ = 1/(0.185 + 0.801) = 1.014. With the electronic permittivity ε = 4.37, the hydrogen model binds an exciton by 13.606 eV × μ/ε² = 723 meV, at a radius of 0.529 Å × ε/μ = 2.3 Å. That radius is under 8 Å, the least at which the model is trusted here, so the number only says that the exciton is tightly bound.

#### As a solar absorber

A film of thickness d with a mirror behind it absorbs the share 1 − exp(−2αd) of each energy in the standard spectrum AM1.5G (ASTM G173, 1000 W/m²), which gives its short-circuit current J. Its dark current is taken as the emission of a perfect absorber with its gap of 3.7191 eV, without spin–orbit coupling, at 300 K: J₀ = 2πq (kT)³ (x² + 2x + 2) exp(−x)/(h³c²) = 1.91e-56 mA/cm², with q the electron's charge and x the gap over kT. So a weak edge lowers the current, and isn't allowed to raise the open-circuit voltage, V = kT ln(J/J₀ + 1)/q. The efficiency is the greatest power on the diode's curve, J × V × the fill factor, over the sunlight's. All the sunlight above the gap would give 0.2 mA/cm² and 0.5%, which is Shockley and Queisser's limit. Defects, reflection and transport are left out.

| Thickness (nm) | J (mA/cm²) | Share of the light above the gap (%) | V (V) | Fill factor | Efficiency (%) |
| --- | --- | --- | --- | --- | --- |
| 50 | 0.01 | 9 | 3.207 | 0.953 | 0.0 |
| 100 | 0.02 | 14 | 3.219 | 0.954 | 0.1 |
| 200 | 0.03 | 21 | 3.228 | 0.954 | 0.1 |
| 500 | 0.05 | 31 | 3.239 | 0.954 | 0.2 |
| 1000 | 0.06 | 39 | 3.245 | 0.954 | 0.2 |
| 2000 | 0.08 | 48 | 3.250 | 0.954 | 0.2 |
| 5000 | 0.10 | 61 | 3.257 | 0.954 | 0.3 |

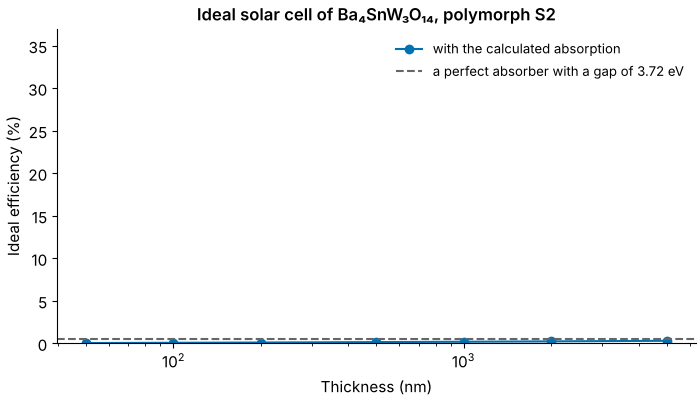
An ideal solar cell's efficiency against the film's thickness, with two passes of the light and a perfect absorber's dark current.

#### Error bars

Each value was found again from the coarser mesh's spectrum, and with the gap raised by its own error bar. Its error bar is the root of the sum of the two changes' squares. That covers the sampling of the Brillouin zone alone. The last column has each value with r²SCAN+rVV10's own gap, and so shows how much it hangs on the functional. Neither covers excitons, local fields or the lattice's motion.

|  | Finer mesh | Coarser mesh | Gap raised by its error bar | ± | With no shift |
| --- | --- | --- | --- | --- | --- |
| Mean electronic permittivity after the shift | 4.366 | 4.431 | 4.342 | 0.070 | 4.696 |
| Least principal permittivity | 4.227 | 4.283 | 4.204 | 0.061 | 4.535 |
| Greatest principal permittivity | 4.624 | 4.702 | 4.597 | 0.082 | 4.993 |
| Mean index at 589 nm | 2.1628 | 2.1796 | 2.1549 | 0.0186 | 2.2771 |
| Birefringence at 589 nm without local fields | 0.1091 | 0.1121 | 0.1078 | 0.0032 | 0.1309 |
| Abbe number | 19.9 | 19.9 | 20.5 | 0.6 | 12.9 |
| Energy at which absorption first reaches 1 per µm (eV) | 3.874 | 3.905 | 3.932 | 0.065 | 3.177 |
| Absorption 0.5 eV above the least direct gap (1/µm) | 14.82 | 9.87 | 14.83 | 4.95 | 12.37 |
| Absorption 1 eV above the least direct gap (1/µm) | 11.46 | 12.44 | 11.65 | 0.99 | 9.62 |
| Ideal solar efficiency of a 500 nm film (%) | 0.15 | 0.14 | 0.08 | 0.07 | 2.89 |
| Ideal solar efficiency of a 2 µm film (%) | 0.24 | 0.26 | 0.13 | 0.11 | 3.27 |
| Solar limit of a perfect absorber with the same gap (%) | 0.50 | 0.50 | 0.32 | 0.18 | 4.45 |
| Reflectance at 589 nm (%) | 13.51 | 13.76 | 13.40 | 0.27 | 15.18 |

The error bar of HSE06's gaps is the 0.0582 eV between its two meshes, and covers the mesh alone.

#### Limits

The shift rests on HSE06. Another hybrid can give another gap, which the error bars don't cover.

The exciton's radius is too small for the hydrogen model, so its binding is only a rough size.

Local fields differ between the axes, so they can change the birefringence by far more than its error bar here. A self-consistent response to a field includes them, and this spectrum doesn't.



Further known sources of error: the limited number of empty bands.

## Carrier masses of Ba4SnW3O14 (S2)

The bands are VASP's, in r²SCAN, with a Hubbard U where the polymorph has one.

The values are those of state S2, which stands for the polymorph.

### The bands

The cell, in Å, is the one relaxed in r²SCAN+rVV10, with 44 atoms. Tensors below are in its Cartesian frame, directions in square brackets are the nearest short multiples of its vectors, within 8°, and k-points are fractions of its reciprocal vectors.

```
    4.2580    -5.7778    -0.0024
    4.2580     5.7778    -0.0024
   -4.2239     0.0000    13.6895
```

The density was found in r²SCAN without spin–orbit coupling, in VASP, with plane waves to 500 eV on a 4×4×2 mesh. rVV10, which serves the forces, is left out.

VASP printed these iterations, with the energy, its change and the residuals:

```
       N       E                     dE             d eps       ncg     rms          rms(c)
DAV:   1    -0.880768399437E+03   -0.88077E+03   -0.12366E+01 10640   0.169E+01    0.842E+01
DAV:   2    -0.880622141370E+03    0.14626E+00   -0.80942E-01 12176   0.684E+00    0.532E+01
DAV:   3    -0.880652713815E+03   -0.30572E-01   -0.47121E-01 11864   0.519E+00    0.153E+00
DAV:   4    -0.880631810947E+03    0.20903E-01   -0.89821E-02 11872   0.238E+00    0.841E-01
DAV:   5    -0.880632475076E+03   -0.66413E-03   -0.36934E-02 11800   0.992E-01    0.465E-01
DAV:   6    -0.880632677043E+03   -0.20197E-03   -0.50849E-03 10200   0.539E-01    0.230E-01
DAV:   7    -0.880632475681E+03    0.20136E-03   -0.10390E-03  9160   0.285E-01    0.136E-01
DAV:   8    -0.880632447894E+03    0.27786E-04   -0.64925E-04  6912   0.170E-01    0.256E-02
DAV:   9    -0.880632448641E+03   -0.74667E-06   -0.89464E-05  4944   0.133E-01    0.228E-02
DAV:  10    -0.880632442901E+03    0.57403E-05   -0.55327E-05  4944   0.110E-01
   1 F= -.88063244E+03 E0= -.88063244E+03  d E =-.122555E-40
```

Transport needs the bands' slopes within a few kT of each edge, which a uniform mesh smooths over where a valley is narrow. So the levels were found on a 6×6×4 mesh, and its spacing was then halved, up to three times, wherever a band bends sharply near an edge. That gave 59 distinct k-points, 47 of them on the uniform mesh. 11 valence and 16 conduction bands come within 1.2 eV of the edges, and BoltzTraP2 fitted each by a Fourier series that reaches 101 Å in real space. The density, the levels and the fit took 3830 s on 16 CPUs (Intel Xeon).

These are the levels in eV that VASP returned at those k-points, beginning with the nearest to either edge. V1 is the highest valence level and C1 the lowest conduction level.

| k | V3 | V2 | V1 | C1 | C2 | C3 |
| --- | --- | --- | --- | --- | --- | --- |
| (0, 0, 0) | 3.8417 | 4.2450 | 4.5222 | 7.5424 | 7.7365 | 7.8850 |
| (0.083, −0.083, 0) | 3.8215 | 4.2670 | 4.5217 | 7.5906 | 7.7745 | 7.8679 |
| (0, 0.083, −0.125) | 3.8371 | 4.2555 | 4.5211 | 7.5612 | 7.7446 | 7.8804 |
| (0, 0.083, 0) | 3.8376 | 4.2544 | 4.5198 | 7.5582 | 7.7474 | 7.8805 |
| (0.167, 0.167, −0.25) | 3.8474 | 4.2774 | 4.5197 | 7.5920 | 7.7552 | 7.8846 |
| (0.083, −0.083, 0.125) | 3.8200 | 4.2786 | 4.5161 | 7.5971 | 7.7680 | 7.8684 |
| (0, 0, 0.125) | 3.8400 | 4.2575 | 4.5159 | 7.5493 | 7.7302 | 7.8834 |
| (0.167, −0.167, 0) | 3.7691 | 4.3199 | 4.5146 | 7.7080 | 7.8440 | 7.8702 |
| (0, 0.167, −0.25) | 3.8233 | 4.2873 | 4.5144 | 7.6124 | 7.7670 | 7.8724 |
| (0, 0.167, 0) | 3.8250 | 4.2803 | 4.5137 | 7.6023 | 7.7735 | 7.8762 |
| (0, 0.083, −0.25) | 3.8335 | 4.2796 | 4.5097 | 7.5771 | 7.7300 | 7.8787 |
| (0.167, 0.333, −0.25) | 3.8261 | 4.3368 | 4.5095 | 7.6665 | 7.7909 | 7.8617 |
| (0, 0.083, 0.125) | 3.8346 | 4.2772 | 4.5063 | 7.5689 | 7.7375 | 7.8788 |
| (0, 0.333, −0.25) | 3.7756 | 4.3459 | 4.5030 | 7.7175 | 7.8365 | 7.8877 |
| (0, 0.333, 0) | 3.7725 | 4.3542 | 4.5015 | 7.7248 | 7.8146 | 7.9264 |
| (0.083, −0.083, 0.25) | 3.8163 | 4.3088 | 4.4997 | 7.6152 | 7.7502 | 7.8697 |
| (0.167, 0.167, 0) | 3.8474 | 4.3024 | 4.4996 | 7.5961 | 7.7500 | 7.8724 |
| (0.167, −0.167, 0.25) | 3.7680 | 4.3526 | 4.4986 | 7.7242 | 7.8261 | 7.8821 |
| (0, 0, 0.25) | 3.8354 | 4.2903 | 4.4980 | 7.5691 | 7.7124 | 7.8801 |
| (0, 0.5, 0) | 3.7039 | 4.3933 | 4.4980 | 7.7769 | 7.8497 | 7.9558 |
| (0.333, 0.333, 0.5) | 3.8385 | 4.3732 | 4.4962 | 7.6890 | 7.7962 | 7.8308 |
| (0.333, 0.333, −0.25) | 3.8421 | 4.3739 | 4.4934 | 7.6853 | 7.7924 | 7.7939 |
| (0.167, −0.333, 0) | 3.7236 | 4.3826 | 4.4926 | 7.7786 | 7.8750 | 7.9131 |
| (0.167, 0.5, −0.25) | 3.7618 | 4.3976 | 4.4918 | 7.7505 | 7.8364 | 7.9084 |
| (0.167, 0.333, 0.5) | 3.8157 | 4.3653 | 4.4893 | 7.6811 | 7.7937 | 7.8840 |
| (0.167, 0.333, 0) | 3.8209 | 4.3675 | 4.4880 | 7.6808 | 7.7770 | 7.8697 |
| (0, 0.083, −0.375) | 3.8281 | 4.3175 | 4.4870 | 7.6021 | 7.7064 | 7.8762 |
| (0.167, −0.333, −0.25) | 3.7293 | 4.4046 | 4.4851 | 7.7815 | 7.8781 | 7.9342 |
| (0.167, 0.167, 0.5) | 3.8340 | 4.3369 | 4.4844 | 7.6280 | 7.7243 | 7.8950 |
| (0.5, 0.5, 0) | 3.8457 | 4.4268 | 4.4838 | 7.7235 | 7.7858 | 7.8646 |
| (0, 0.083, 0.25) | 3.8293 | 4.3156 | 4.4831 | 7.5907 | 7.7174 | 7.8766 |
| (0, 0.5, 0.25) | 3.7113 | 4.4045 | 4.4825 | 7.7683 | 7.8584 | 7.9319 |
| (0.333, 0.5, 0.5) | 3.8175 | 4.4148 | 4.4819 | 7.7319 | 7.8090 | 7.8325 |
| (0.167, 0.5, 0) | 3.7513 | 4.4077 | 4.4814 | 7.7633 | 7.8298 | 7.9171 |
| (0.167, −0.333, 0.25) | 3.7319 | 4.3975 | 4.4795 | 7.7737 | 7.8830 | 7.9118 |
| (0.333, 0.5, 0.25) | 3.8157 | 4.4181 | 4.4795 | 7.7348 | 7.8153 | 7.8667 |
| (0.083, −0.083, 0.375) | 3.8120 | 4.3456 | 4.4764 | 7.6399 | 7.7263 | 7.8705 |
| (0.5, 0.5, 0.25) | 3.8435 | 4.4330 | 4.4745 | 7.7299 | 7.7943 | 7.8004 |
| (0.333, 0.333, 0.25) | 3.8257 | 4.4015 | 4.4742 | 7.7026 | 7.7812 | 7.8776 |
| (0.167, 0.5, 0.5) | 3.7609 | 4.4121 | 4.4731 | 7.7438 | 7.8560 | 7.9030 |
| (0, 0, 0.375) | 3.8300 | 4.3299 | 4.4725 | 7.5960 | 7.6869 | 7.8771 |
| (0, 0.333, 0.5) | 3.7688 | 4.3913 | 4.4723 | 7.7334 | 7.8350 | 7.8946 |
| (0, 0.167, 0.25) | 3.8155 | 4.3486 | 4.4709 | 7.6370 | 7.7411 | 7.8780 |
| (0.333, 0.5, −0.25) | 3.8118 | 4.4272 | 4.4707 | 7.7372 | 7.7932 | 7.8310 |
| (0.167, −0.167, 0.5) | 3.7677 | 4.3973 | 4.4702 | 7.7478 | 7.8021 | 7.8936 |
| (0, 0.167, 0.5) | 3.8134 | 4.3576 | 4.4696 | 7.6555 | 7.7254 | 7.8749 |
| (0.333, 0.333, 0) | 3.8309 | 4.4042 | 4.4694 | 7.6980 | 7.7784 | 7.8214 |
| (0.333, 0.5, 0) | 3.8093 | 4.4323 | 4.4665 | 7.7394 | 7.8000 | 7.8597 |
| (0, 0.333, 0.25) | 3.7636 | 4.4043 | 4.4659 | 7.7442 | 7.8101 | 7.9331 |
| (0.333, −0.333, 0) | 3.7776 | 4.4358 | 4.4646 | 7.7735 | 7.8454 | 7.9226 |
| (0.333, −0.333, 0.25) | 3.7758 | 4.4417 | 4.4641 | 7.7720 | 7.8572 | 7.9040 |
| (0.167, −0.333, 0.5) | 3.7381 | 4.4282 | 4.4634 | 7.7768 | 7.8842 | 7.9383 |
| (0.333, −0.333, 0.5) | 3.7751 | 4.4494 | 4.4620 | 7.7706 | 7.8709 | 7.8960 |
| (0.5, 0.5, 0.5) | 3.8423 | 4.4430 | 4.4617 | 7.7368 | 7.7659 | 7.8041 |
| (0, 0.5, 0.5) | 3.7170 | 4.4245 | 4.4580 | 7.7590 | 7.8611 | 7.9366 |
| (0, 0, 0.5) | 3.8274 | 4.3514 | 4.4567 | 7.6138 | 7.6696 | 7.8755 |
| (0.167, 0.5, 0.25) | 3.7505 | 4.4346 | 4.4505 | 7.7564 | 7.8462 | 7.9198 |
| (0.167, 0.333, 0.25) | 3.8074 | 4.4217 | 4.4422 | 7.7001 | 7.7724 | 7.8968 |
| (0.167, 0.167, 0.25) | 3.8339 | 4.3881 | 4.4378 | 7.6348 | 7.7163 | 7.8812 |

BoltzTraP2 returned 4.5228 eV for the valence band's top and 7.5424 eV for the conduction band's bottom. Their difference is a gap of 3.020 eV, against 3.014 eV in the run that relaxed the cell, which had rVV10 and other settings. A semilocal gap is too narrow, and a hybrid functional widens it by mixing in exact exchange. In separate runs in our DFT code, the dielectric-dependent hybrid of r²SCAN made this state's gap 1.476 eV wider than r²SCAN did, so for transport the two sides were moved that much further apart. That matters only for carriers that heat excites across it, and leaves the masses as they are.

A series can swing between its points, so 28 further k-points beside the edges were calculated and kept out of the fit:

| k | V1 calculated | V1 fitted | C1 calculated | C1 fitted |
| --- | --- | --- | --- | --- |
| (0.012, −0.005, 0.011) | 4.5221 | 4.5221 | 7.5430 | 7.5430 |
| (0.009, 0.026, −0.028) | 4.5222 | 4.5222 | 7.5434 | 7.5436 |
| (−0.032, 0.016, 0.071) | 4.5209 | 4.5208 | 7.5484 | 7.5483 |
| (−0.059, 0.068, −0.057) | 4.5211 | 4.5210 | 7.5721 | 7.5716 |
| (0.012, −0.005, 0.261) | 4.4947 | 4.4948 | 7.5722 | 7.5723 |
| (0.009, 0.026, 0.222) | 4.4971 | 4.4971 | 7.5674 | 7.5676 |
| (−0.032, 0.016, 0.321) | 4.4870 | 4.4870 | 7.5865 | 7.5862 |
| (−0.059, 0.068, 0.193) | 4.5069 | 4.5070 | 7.5872 | 7.5866 |
| (0.012, 0.162, 0.011) | 4.5120 | 4.5118 | 7.5957 | 7.5955 |
| (0.009, 0.193, −0.028) | 4.5136 | 4.5140 | 7.6152 | 7.6155 |
| (−0.032, 0.183, 0.071) | 4.5070 | 4.5068 | 7.6336 | 7.6347 |
| (−0.059, 0.235, −0.057) | 4.5129 | 4.5144 | 7.6820 | 7.6816 |
| (0.012, 0.162, −0.239) | 4.5162 | 4.5164 | 7.6032 | 7.6030 |
| (0.009, 0.193, −0.278) | 4.5122 | 4.5117 | 7.6271 | 7.6277 |
| (−0.032, 0.183, −0.179) | 4.5172 | 4.5179 | 7.6311 | 7.6313 |
| (−0.059, 0.235, −0.307) | 4.5014 | 4.4990 | 7.6964 | 7.6950 |
| (0.178, 0.162, 0.011) | 4.4971 | 4.4962 | 7.5995 | 7.6002 |
| (0.175, 0.193, −0.028) | 4.5017 | 4.5024 | 7.6039 | 7.6046 |
| (0.135, 0.183, 0.071) | 4.4868 | 4.4825 | 7.6037 | 7.6053 |
| (0.108, 0.235, −0.057) | 4.5082 | 4.5091 | 7.6169 | 7.6186 |
| (0.178, 0.162, −0.239) | 4.5197 | 4.5199 | 7.5931 | 7.5931 |
| (0.175, 0.193, −0.278) | 4.5180 | 4.5187 | 7.6023 | 7.6031 |
| (0.135, 0.183, −0.179) | 4.5198 | 4.5206 | 7.5881 | 7.5875 |
| (0.108, 0.235, −0.307) | 4.5144 | 4.5150 | 7.6217 | 7.6239 |
| (0.178, −0.171, 0.011) | 4.5131 | 4.5129 | 7.7204 | 7.7189 |
| (0.175, −0.141, −0.028) | 4.5157 | 4.5160 | 7.6948 | 7.6957 |
| (0.135, −0.15, 0.071) | 4.5168 | 4.5173 | 7.6727 | 7.6748 |
| (0.108, −0.099, −0.057) | 4.5201 | 4.5204 | 7.6156 | 7.6169 |

Over all the bands, weighted by how near each level is to its edge, the root mean square miss is 1.2 meV. The series overshoots the calculated edges by 1 meV at most.

### Valleys and band edges

A valley is a minimum of a band's distance from the gap. Minima with a barrier of under 15 meV between them count as one valley, which is placed at a point of symmetry if it holds one, and its depth is that of its lowest point. These lie within 0.3 eV of their edge. Copies are those that symmetry makes, less any that are joined in that way, and more copies or bands hold more carriers at the same energy.

| Carriers | k | Depth (eV) | Copies | Bands |
| --- | --- | --- | --- | --- |
| holes | (0, 0, 0) | 0.000 | 1 | 1 |
| holes | (0.5, 0.5, 0.5) | 0.073 | 1 | 1 |
| electrons | (0, 0, 0) | 0.000 | 1 | 1 |
| electrons | (0, 0, 0.5) | 0.127 | 1 | 1 |
| electrons | (0.367, 0.367, −0.278) | 0.246 | 1 | 1 |

The highest valence band is 0.08 eV wide among the calculated points, and the lowest conduction band 0.24 eV.

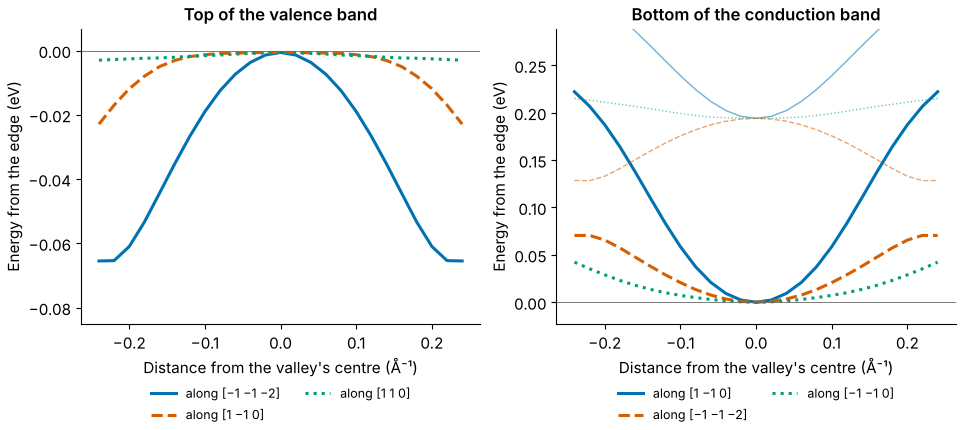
The interpolated bands of Ba4SnW3O14 (S2) near each edge, in r²SCAN, along the three principal axes of that side's conductivity. Thick lines are the band at the edge, and thin ones any of the next three that come into view. The two panels have their own scales.

The band at the holes' edge, in eV from that edge, through k = (0, 0, 0):

| Distance (Å⁻¹) | Along [−1 −1 −2] | Along [1 −1 0] | Along [1 1 0] |
| --- | --- | --- | --- |
| −0.24 | −0.0655 | −0.0229 | −0.0030 |
| −0.22 | −0.0654 | −0.0170 | −0.0028 |
| −0.20 | −0.0610 | −0.0119 | −0.0026 |
| −0.18 | −0.0534 | −0.0080 | −0.0024 |
| −0.16 | −0.0444 | −0.0050 | −0.0023 |
| −0.14 | −0.0353 | −0.0031 | −0.0021 |
| −0.12 | −0.0267 | −0.0019 | −0.0018 |
| −0.10 | −0.0190 | −0.0013 | −0.0016 |
| −0.08 | −0.0125 | −0.0009 | −0.0014 |
| −0.06 | −0.0074 | −0.0008 | −0.0011 |
| −0.04 | −0.0037 | −0.0007 | −0.0009 |
| −0.02 | −0.0014 | −0.0006 | −0.0007 |
| 0.00 | −0.0006 | −0.0006 | −0.0006 |
| 0.02 | −0.0014 | −0.0006 | −0.0007 |
| 0.04 | −0.0037 | −0.0007 | −0.0009 |
| 0.06 | −0.0074 | −0.0008 | −0.0011 |
| 0.08 | −0.0125 | −0.0009 | −0.0014 |
| 0.10 | −0.0190 | −0.0013 | −0.0016 |
| 0.12 | −0.0267 | −0.0019 | −0.0018 |
| 0.14 | −0.0353 | −0.0031 | −0.0021 |
| 0.16 | −0.0444 | −0.0050 | −0.0023 |
| 0.18 | −0.0534 | −0.0080 | −0.0024 |
| 0.20 | −0.0610 | −0.0119 | −0.0026 |
| 0.22 | −0.0654 | −0.0170 | −0.0028 |
| 0.24 | −0.0655 | −0.0229 | −0.0030 |

Its rise is its mean move away from the gap at ±0.04 Å⁻¹, and a parabola has m/mₑ = 3.81 eV Å² × k² over that rise. These masses are the fitted series' at this one point, and the next section's average over all the warm carriers. A rise that is smaller than the fit's miss of 1.2 meV gives only a rough one.

| Along | Rise (meV) | Mass (mₑ) |
| --- | --- | --- |
| [−1 −1 −2] | 3.10 | 2.0 |
| [1 −1 0] | 0.10 | flat |
| [1 1 0] | 0.30 | 20 |

The band at the electrons' edge, in eV from that edge, through k = (0, 0, 0):

| Distance (Å⁻¹) | Along [1 −1 0] | Along [−1 −1 −2] | Along [−1 −1 0] |
| --- | --- | --- | --- |
| −0.24 | 0.2221 | 0.0704 | 0.0423 |
| −0.22 | 0.2068 | 0.0705 | 0.0353 |
| −0.20 | 0.1873 | 0.0656 | 0.0289 |
| −0.18 | 0.1641 | 0.0573 | 0.0230 |
| −0.16 | 0.1379 | 0.0477 | 0.0179 |
| −0.14 | 0.1104 | 0.0381 | 0.0136 |
| −0.12 | 0.0834 | 0.0290 | 0.0100 |
| −0.10 | 0.0586 | 0.0207 | 0.0072 |
| −0.08 | 0.0375 | 0.0134 | 0.0049 |
| −0.06 | 0.0210 | 0.0076 | 0.0029 |
| −0.04 | 0.0093 | 0.0034 | 0.0014 |
| −0.02 | 0.0023 | 0.0008 | 0.0004 |
| 0.00 | 0.0000 | 0.0000 | 0.0000 |
| 0.02 | 0.0023 | 0.0008 | 0.0004 |
| 0.04 | 0.0093 | 0.0034 | 0.0014 |
| 0.06 | 0.0210 | 0.0076 | 0.0029 |
| 0.08 | 0.0375 | 0.0134 | 0.0049 |
| 0.10 | 0.0586 | 0.0207 | 0.0072 |
| 0.12 | 0.0834 | 0.0290 | 0.0100 |
| 0.14 | 0.1104 | 0.0381 | 0.0136 |
| 0.16 | 0.1379 | 0.0477 | 0.0179 |
| 0.18 | 0.1641 | 0.0573 | 0.0230 |
| 0.20 | 0.1873 | 0.0656 | 0.0289 |
| 0.22 | 0.2068 | 0.0705 | 0.0353 |
| 0.24 | 0.2221 | 0.0704 | 0.0423 |

Its rises and masses are found in the same way.

| Along | Rise (meV) | Mass (mₑ) |
| --- | --- | --- |
| [1 −1 0] | 9.30 | 0.66 |
| [−1 −1 −2] | 3.40 | 1.8 |
| [−1 −1 0] | 1.40 | 4.4 |

### Effective masses

The mass that counts for conduction averages over every valley and band that the carriers occupy. With one time τ between collisions, σ = ne²τ/m, so the calculated σ/τ and n give the tensor 1/m without any knowledge of τ.

For holes at 300 K, BoltzTraP2 returned these densities and conductivities, with σ/τ in 10¹⁶ S/(m s):

| Fermi level into the band (eV) | Holes per cm³ | xx | xy | xz | yy | yz | zz |
| --- | --- | --- | --- | --- | --- | --- | --- |
| −0.290 | 1.10×10¹⁶ | 0.0008 | 0.0000 | −0.0001 | 0.0025 | 0.0000 | 0.0076 |
| −0.270 | 2.38×10¹⁶ | 0.0018 | 0.0000 | −0.0002 | 0.0054 | 0.0000 | 0.0165 |
| −0.250 | 5.17×10¹⁶ | 0.0039 | 0.0000 | −0.0005 | 0.0118 | 0.0000 | 0.0357 |
| −0.230 | 1.12×10¹⁷ | 0.0085 | 0.0000 | −0.0012 | 0.0256 | 0.0000 | 0.0774 |
| −0.210 | 2.43×10¹⁷ | 0.0183 | 0.0000 | −0.0025 | 0.0554 | 0.0000 | 0.1678 |
| −0.190 | 5.26×10¹⁷ | 0.0398 | 0.0000 | −0.0055 | 0.1201 | 0.0000 | 0.3635 |
| −0.170 | 1.14×10¹⁸ | 0.0861 | 0.0000 | −0.0119 | 0.2603 | 0.0000 | 0.7876 |
| −0.150 | 2.47×10¹⁸ | 0.1866 | 0.0000 | −0.0258 | 0.5637 | 0.0000 | 1.7054 |
| −0.130 | 5.35×10¹⁸ | 0.4037 | 0.0000 | −0.0560 | 1.2196 | 0.0000 | 3.6880 |
| −0.110 | 1.16×10¹⁹ | 0.8716 | 0.0000 | −0.1213 | 2.6323 | 0.0000 | 7.9536 |
| −0.090 | 2.49×10¹⁹ | 1.8733 | 0.0000 | −0.2627 | 5.6536 | 0.0000 | 17.0528 |
| −0.070 | 5.32×10¹⁹ | 3.9878 | 0.0000 | −0.5676 | 12.0171 | 0.0000 | 36.1128 |

Between those rows, the 1.0×10¹⁷ holes per cm³ of a net doping of 10¹⁷ have this σ/τ, in the same unit:

```
    0.007557     0.000000    -0.001045
    0.000000     0.022835     0.000000
   -0.001045     0.000000     0.069101
```

Dividing by ne²/mₑ = 0.2818, also in that unit, gives 1/m in 1/mₑ:

```
    0.02682     0.00000    -0.00371
    0.00000     0.08103     0.00000
   -0.00371     0.00000     0.24522
```

Its principal masses are 4.1 along [1 1 2], 12 along [−1 1 0] and over 30 along [1 1 0]. The conductivity mass of grains side by side is their harmonic mean, 8.50 mₑ. The Fermi level lies 0.233 eV from the edge, inside the gap, where one parabolic band of free electrons would hold 3.07×10¹⁵ per cm³. The density-of-states mass is therefore (1.00×10¹⁷/3.07×10¹⁵)^(2/3) = 10.2 mₑ.

With four different tenths of the k-points left out of the fit, though never the two at the edges, the conductivity mass is 8.934, 8.483, 8.273 and 8.945. Its largest change, 0.45 mₑ, is taken as the error from the sampling.

For electrons at 300 K, BoltzTraP2 returned these densities and conductivities, with σ/τ in 10¹⁶ S/(m s):

| Fermi level into the band (eV) | Electrons per cm³ | xx | xy | xz | yy | yz | zz |
| --- | --- | --- | --- | --- | --- | --- | --- |
| −0.220 | 1.41×10¹⁶ | 0.0064 | 0.0000 | −0.0005 | 0.0534 | 0.0000 | 0.0133 |
| −0.200 | 3.05×10¹⁶ | 0.0139 | 0.0000 | −0.0010 | 0.1158 | 0.0000 | 0.0289 |
| −0.180 | 6.61×10¹⁶ | 0.0301 | 0.0000 | −0.0022 | 0.2509 | 0.0000 | 0.0626 |
| −0.160 | 1.43×10¹⁷ | 0.0652 | 0.0000 | −0.0048 | 0.5437 | 0.0000 | 0.1357 |
| −0.140 | 3.10×10¹⁷ | 0.1412 | 0.0000 | −0.0105 | 1.1775 | 0.0000 | 0.2939 |
| −0.120 | 6.71×10¹⁷ | 0.3055 | 0.0000 | −0.0226 | 2.5477 | 0.0000 | 0.6355 |
| −0.100 | 1.45×10¹⁸ | 0.6594 | 0.0000 | −0.0487 | 5.5004 | 0.0000 | 1.3703 |
| −0.080 | 3.12×10¹⁸ | 1.4166 | 0.0000 | −0.1042 | 11.8215 | 0.0000 | 2.9375 |
| −0.060 | 6.65×10¹⁸ | 3.0136 | 0.0000 | −0.2197 | 25.1670 | 0.0000 | 6.2190 |
| −0.040 | 1.40×10¹⁹ | 6.2850 | 0.0000 | −0.4498 | 52.5711 | 0.0000 | 12.8414 |
| −0.020 | 2.84×10¹⁹ | 12.6327 | 0.0000 | −0.8707 | 106.0260 | 0.0000 | 25.3056 |
| 0.000 | 5.48×10¹⁹ | 23.8961 | 0.0000 | −1.5316 | 201.9450 | 0.0000 | 46.1442 |
| +0.020 | 9.90×10¹⁹ | 41.5457 | 0.0000 | −2.3327 | 355.7030 | 0.0000 | 75.4077 |

Between those rows, the 1.0×10¹⁷ electrons per cm³ of a net doping of 10¹⁷ have this σ/τ, in the same unit:

```
    0.0455     0.0000    -0.0034
    0.0000     0.3796     0.0000
   -0.0034     0.0000     0.0948
```

Dividing by ne²/mₑ = 0.2818, also in that unit, gives 1/m in 1/mₑ:

```
    0.162     0.000    -0.012
    0.000     1.347     0.000
   -0.012     0.000     0.336
```

Its principal masses are 0.74 along [−1 1 0], 3.0 along [1 1 2] and 6.2 along [1 1 0]. The conductivity mass of grains side by side is their harmonic mean, 1.63 mₑ. The Fermi level lies 0.169 eV from the edge, inside the gap, where one parabolic band of free electrons would hold 3.59×10¹⁶ per cm³. The density-of-states mass is therefore (1.00×10¹⁷/3.59×10¹⁶)^(2/3) = 1.98 mₑ.

With four different tenths of the k-points left out of the fit, though never the two at the edges, the conductivity mass is 1.630, 1.642, 1.621 and 1.630. Its largest change, 0.016 mₑ, is taken as the error from the sampling. BoltzTraP2's four fits and sums, for both carriers, took 18 s on 4 CPUs (AMD EPYC).

Hotter carriers reach further from the edge, where a band is no longer a parabola and other valleys begin:

| Carriers | T (K) | Lightest | Middle | Heaviest | Conductivity mass | Density-of-states mass |
| --- | --- | --- | --- | --- | --- | --- |
| holes | 300 | 4.08 | 12.3 | over 30 | 8.50 | 10.2 |
| holes | 600 | 7.45 | 16.6 | over 30 | 13.9 | 8.30 |
| holes | 900 | 10.4 | 19.6 | over 30 | 18.2 | 6.90 |
| electrons | 300 | 0.742 | 2.97 | 6.22 | 1.63 | 1.98 |
| electrons | 600 | 1.16 | 6.90 | 11.0 | 2.73 | 2.41 |
| electrons | 900 | 1.85 | 13.1 | 19.0 | 4.48 | 2.84 |

### The undoped crystal

A band holds carriers as N = 2(m kT/2πħ²)^(3/2) levels at its edge would, with m the density-of-states mass above. Heat then excites nᵢ = √(N_c N_v) exp(−E_g/2kT) of each kind. The gap is 3.020 + 1.476 = 4.496 eV, with the correction from the dielectric-dependent hybrid of r²SCAN, and is kept at its value for atoms at rest. Hybrids differ in how much exact exchange they mix in, and so in the gap. In the calculation of this polymorph's optics, HSE06 widens it by 3.719 − 3.013 = 0.706 eV. That would multiply nᵢ at 300 K by exp((1.476 − 0.706) eV/2kT), which is about 2.9×10⁶, and shows how uncertain nᵢ is.

| T (K) | N_c (per cm³) | N_v (per cm³) | E_g/2kT | nᵢ (per cm³) | Fermi level above the valence top (eV) |
| --- | --- | --- | --- | --- | --- |
| 300 | 6.99×10¹⁹ | 8.19×10²⁰ | 86.95 | 4.14×10⁻¹⁸ | 2.280 |
| 600 | 2.65×10²⁰ | 1.70×10²¹ | 43.47 | 88.3 | 2.296 |
| 900 | 6.24×10²⁰ | 2.36×10²¹ | 28.98 | 3.14×10⁸ | 2.299 |

### The Hall effect

With one kind of carrier alone, a Hall measurement gives n/r in place of the carriers' density n. With one time between collisions, the factor r is 1 for a single parabolic band, and departs from it where bands are warped or where light and heavy carriers conduct together. The sums were taken on a mesh of 75×75×35. For each carrier, S is the sum of v²(−∂f/∂E) along an axis, in 1/mₑ, and A is that of the slopes times the band's curvature in the plane of two axes, in 1/mₑ². For a field along axis 3, r₃ = A₁₂/(S₁S₂), and likewise for the others. None is given where the carriers would have to move along an axis with a mass over 3, since they would hop. A time that changes with energy would raise r. The fit and these sums took 14 s on 16 CPUs (Intel Xeon).

For electrons, axes 1, 2 and 3 lie along [1 −1 0], [1 1 2] and [1 1 0].

| T (K) | Per cm³ | S₁ | S₂ | S₃ | A₂₃ | A₁₃ | A₁₂ | r₃ |
| --- | --- | --- | --- | --- | --- | --- | --- | --- |
| 300 | 10¹⁷ | 1.347 | 0.3371 | 0.1607 | 0.06118 | 0.2259 | 0.4880 | 1.07 |
| 300 | 10¹⁹ | 1.340 | 0.3301 | 0.1595 | 0.05977 | 0.2235 | 0.4765 | 1.08 |
| 300 | 10²⁰ | 1.274 | 0.2703 | 0.1482 | 0.04757 | 0.2005 | 0.3788 | 1.10 |
| 600 | 10¹⁷ | 0.8645 | 0.1449 | 0.09094 | 0.02350 | 0.1112 | 0.1883 | 1.50 |
| 600 | 10¹⁹ | 0.8597 | 0.1430 | 0.09026 | 0.02314 | 0.1101 | 0.1854 | 1.51 |
| 600 | 10²⁰ | 0.8184 | 0.1275 | 0.08434 | 0.02012 | 0.1005 | 0.1614 | 1.55 |
| 900 | 10¹⁷ | 0.5408 | 0.07638 | 0.05290 | 0.01090 | 0.05690 | 0.08845 | 2.14 |
| 900 | 10¹⁹ | 0.5387 | 0.07585 | 0.05264 | 0.01080 | 0.05651 | 0.08766 | 2.15 |
| 900 | 10²⁰ | 0.5201 | 0.07134 | 0.05033 | 0.009955 | 0.05312 | 0.08095 | 2.18 |

### Limits

A mass's error bar is its largest change when a tenth of the k-points is left out of the fit. That covers the sampling alone, and not the functional or the model. Along [1 1 0] the electrons' mass is over 3, so their motion that way would be by hopping, and band transport's values along it aren't to be believed. Spin–orbit coupling is left out of S2, though heavy elements make up much of a band edge in the run that relaxed the cell, so that side's mass is uncertain. No Boltzmann mobility is given for holes. The holes' conductivity mass is over 3 electron masses, so they would go only about an atomic spacing between collisions, and band transport doesn't describe them. No Boltzmann mobility is given for electrons. It would need the static permittivity and the elastic constants of this cell from DFT. Whether the crystal can be doped is a question for its defects.

## Thermoelectric transport in Ba4SnW3O14 (S2)

The bands are VASP's, in r²SCAN, with a Hubbard U where the polymorph has one.

The values are those of state S2, which stands for the polymorph. The bands, and any rates of scattering, are those of the calculation of the carriers.

### From the bands alone

The Seebeck coefficient S is the mean entropy that a carrier takes with it, over its charge. It depends on how the time between collisions changes with energy, and not on its size, so with few carriers, all of one kind, the bands nearly settle it. Rigid bands are filled to each doping. Two simple models show how much it hangs on the scattering: one time for all carriers, and a rate in proportion to the density of states, as sound waves give. σ/τ is the conductivity for each second of that one time. A mean S is tr(σS)/tr σ, in which each direction counts by its conductivity, so off-diagonal terms can put it outside the three entries shown. The second model's rate can turn the sign of S, which is that model's doing and no prediction. Where heat excites about as many carriers as the doping gives, electrons and holes cancel in S, which then hangs on the gap and on the ratio of their times.

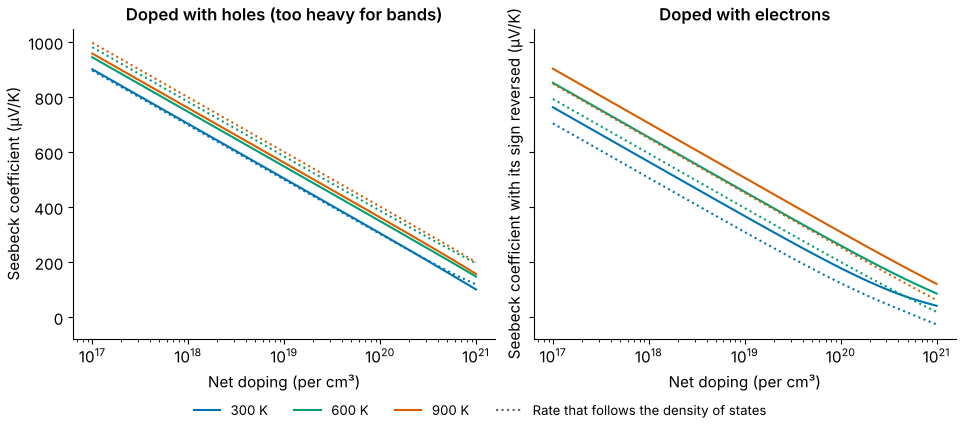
The Seebeck coefficient of Ba4SnW3O14 (S2) from its bands alone, for grains side by side. Solid lines give every carrier the same time between collisions, and dotted ones a rate of scattering in proportion to the density of states. Where the carriers are too heavy for bands, the values are only formal.

With holes, which are too heavy for band transport, so that these are formal values, BoltzTraP2's sums give the following, with S in μV/K:

| T (K) | Net doping per cm³ | Fermi level into the band (eV) | S xx | S yy | S zz | Mean S | Mean S in the second model | σ/τ (S/(m s)) |
| --- | --- | --- | --- | --- | --- | --- | --- | --- |
| 300 | 10¹⁷ | −0.233 | +934 | +922 | +892 | +902 | +897 | 3.32×10¹⁴ |
| 300 | 3×10¹⁷ | −0.205 | +840 | +827 | +797 | +807 | +803 | 9.95×10¹⁴ |
| 300 | 10¹⁸ | −0.173 | +736 | +723 | +693 | +703 | +699 | 3.32×10¹⁵ |
| 300 | 3×10¹⁸ | −0.145 | +641 | +629 | +598 | +609 | +604 | 9.94×10¹⁵ |
| 300 | 10¹⁹ | −0.114 | +537 | +525 | +495 | +505 | +501 | 3.31×10¹⁶ |
| 300 | 3×10¹⁹ | −0.085 | +443 | +430 | +400 | +410 | +406 | 9.87×10¹⁶ |
| 300 | 10²⁰ | −0.053 | +339 | +326 | +295 | +306 | +303 | 3.22×10¹⁷ |
| 300 | 3×10²⁰ | −0.022 | +245 | +231 | +198 | +209 | +211 | 9.13×10¹⁷ |
| 300 | 10²¹ | +0.019 | +144 | +130 | +84 | +101 | +120 | 2.43×10¹⁸ |
| 600 | 10¹⁷ | −0.504 | +971 | +970 | +930 | +945 | +982 | 2.02×10¹⁴ |
| 600 | 3×10¹⁷ | −0.447 | +876 | +876 | +835 | +851 | +887 | 6.07×10¹⁴ |
| 600 | 10¹⁸ | −0.384 | +773 | +772 | +732 | +747 | +784 | 2.02×10¹⁵ |
| 600 | 3×10¹⁸ | −0.328 | +678 | +677 | +637 | +652 | +689 | 6.07×10¹⁵ |
| 600 | 10¹⁹ | −0.265 | +574 | +573 | +533 | +549 | +585 | 2.02×10¹⁶ |
| 600 | 3×10¹⁹ | −0.208 | +479 | +479 | +438 | +454 | +491 | 6.04×10¹⁶ |
| 600 | 10²⁰ | −0.145 | +375 | +375 | +334 | +350 | +388 | 1.99×10¹⁷ |
| 600 | 3×10²⁰ | −0.085 | +279 | +280 | +238 | +254 | +295 | 5.75×10¹⁷ |
| 600 | 10²¹ | −0.011 | +171 | +174 | +130 | +148 | +197 | 1.69×10¹⁸ |
| 900 | 10¹⁷ | −0.781 | +974 | +978 | +947 | +959 | +998 | 1.54×10¹⁴ |
| 900 | 3×10¹⁷ | −0.696 | +879 | +883 | +852 | +865 | +904 | 4.63×10¹⁴ |
| 900 | 10¹⁸ | −0.602 | +776 | +779 | +748 | +761 | +800 | 1.54×10¹⁵ |
| 900 | 3×10¹⁸ | −0.517 | +681 | +684 | +654 | +666 | +705 | 4.63×10¹⁵ |
| 900 | 10¹⁹ | −0.424 | +577 | +581 | +550 | +562 | +601 | 1.54×10¹⁶ |
| 900 | 3×10¹⁹ | −0.338 | +482 | +486 | +455 | +467 | +507 | 4.61×10¹⁶ |
| 900 | 10²⁰ | −0.243 | +378 | +382 | +351 | +363 | +403 | 1.52×10¹⁷ |
| 900 | 3×10²⁰ | −0.155 | +281 | +285 | +254 | +267 | +307 | 4.44×10¹⁷ |
| 900 | 10²¹ | −0.047 | +169 | +175 | +145 | +158 | +200 | 1.34×10¹⁸ |

With four different tenths of the k-points left out of the fit, the mean S at 300 K and 10¹⁹ holes per cm³ is +499.9, +503.9, +501.9 and +501.8.

With electrons, BoltzTraP2's sums give the following, with S in μV/K:

| T (K) | Net doping per cm³ | Fermi level into the band (eV) | S xx | S yy | S zz | Mean S | Mean S in the second model | σ/τ (S/(m s)) |
| --- | --- | --- | --- | --- | --- | --- | --- | --- |
| 300 | 10¹⁷ | −0.169 | −763 | −773 | −727 | −764 | −705 | 1.73×10¹⁵ |
| 300 | 3×10¹⁷ | −0.141 | −668 | −679 | −632 | −669 | −611 | 5.20×10¹⁵ |
| 300 | 10¹⁸ | −0.110 | −564 | −575 | −528 | −565 | −507 | 1.73×10¹⁶ |
| 300 | 3×10¹⁸ | −0.081 | −470 | −480 | −434 | −471 | −413 | 5.19×10¹⁶ |
| 300 | 10¹⁹ | −0.049 | −367 | −378 | −330 | −368 | −310 | 1.72×10¹⁷ |
| 300 | 3×10¹⁹ | −0.018 | −274 | −285 | −236 | −276 | −219 | 5.07×10¹⁷ |
| 300 | 10²⁰ | +0.020 | −175 | −189 | −134 | −179 | −124 | 1.59×10¹⁸ |
| 300 | 3×10²⁰ | +0.067 | −93 | −111 | −52 | −102 | −49 | 4.01×10¹⁸ |
| 300 | 10²¹ | +0.139 | −18 | −45 | −30 | −42 | +26 | 8.17×10¹⁸ |
| 600 | 10¹⁷ | −0.408 | −841 | −860 | −815 | −853 | −794 | 1.03×10¹⁵ |
| 600 | 3×10¹⁷ | −0.351 | −746 | −766 | −721 | −758 | −699 | 3.10×10¹⁵ |
| 600 | 10¹⁸ | −0.288 | −642 | −662 | −617 | −654 | −595 | 1.03×10¹⁶ |
| 600 | 3×10¹⁸ | −0.232 | −548 | −567 | −523 | −560 | −501 | 3.09×10¹⁶ |
| 600 | 10¹⁹ | −0.169 | −444 | −464 | −419 | −456 | −397 | 1.03×10¹⁷ |
| 600 | 3×10¹⁹ | −0.111 | −350 | −370 | −325 | −362 | −303 | 3.04×10¹⁷ |
| 600 | 10²⁰ | −0.045 | −248 | −268 | −225 | −261 | −202 | 9.68×10¹⁷ |
| 600 | 3×10²⁰ | +0.020 | −158 | −179 | −140 | −173 | −112 | 2.57×10¹⁸ |
| 600 | 10²¹ | +0.106 | −68 | −90 | −72 | −87 | −20 | 5.98×10¹⁸ |
| 900 | 10¹⁷ | −0.678 | −898 | −908 | −882 | −904 | −849 | 6.29×10¹⁴ |
| 900 | 3×10¹⁷ | −0.592 | −803 | −813 | −788 | −809 | −754 | 1.89×10¹⁵ |
| 900 | 10¹⁸ | −0.499 | −699 | −709 | −684 | −705 | −651 | 6.29×10¹⁵ |
| 900 | 3×10¹⁸ | −0.414 | −605 | −614 | −589 | −611 | −556 | 1.89×10¹⁶ |
| 900 | 10¹⁹ | −0.320 | −501 | −511 | −486 | −507 | −452 | 6.27×10¹⁶ |
| 900 | 3×10¹⁹ | −0.234 | −407 | −416 | −392 | −413 | −358 | 1.86×10¹⁷ |
| 900 | 10²⁰ | −0.139 | −304 | −313 | −290 | −310 | −255 | 6.03×10¹⁷ |
| 900 | 3×10²⁰ | −0.048 | −213 | −221 | −201 | −218 | −162 | 1.67×10¹⁸ |
| 900 | 10²¹ | +0.062 | −122 | −122 | −116 | −122 | −63 | 4.31×10¹⁸ |

With four different tenths of the k-points left out of the fit, the mean S at 300 K and 10¹⁹ electrons per cm³ is −367.6, −368.2, −367.5 and −366.8.

### Limits

The error bar on a Seebeck coefficient from the bands alone is its largest change when a tenth of the k-points is left out of the fit. That covers the sampling alone, and not the functional or the model. Along [1 1 0] the electrons' mass is over 3, so their motion that way would be by hopping, and band transport's values along it aren't to be believed. Spin–orbit coupling is left out of S2, though heavy elements make up much of a band edge in the run that relaxed the cell, so that side's mass is uncertain. No power factor is given for holes. The holes' conductivity mass is over 3 electron masses, so they would go only about an atomic spacing between collisions, and band transport doesn't describe them. No power factor is given for electrons. It would need the static permittivity and the elastic constants of this cell from DFT. The holes are so heavy that they may hop, and the Seebeck coefficient of a band then doesn't apply. The bands are taken as rigid, and as they are at 0 K. Whether the crystal can be doped so far, or survives these temperatures, isn't decided here.
